# Simulated properties of Ta4Se3O19, polymorph S1 (part 2 of 2)

The nominal charges in Ta4Se3O19 are Ta +5, Se +6 and O -2. A structure search gave the polymorphs and their orderings their names. “The learned potential” is the interatomic potential of that search. PET-MAD and PET-OMat are open learned potentials, and are named wherever they're used. These logs supplement a report on the compound, whose other calculations supply the inputs that aren't derived here.

S1, an ordered state, as relaxed in r²SCAN+rVV10 with no U, in fractional coordinates:
P1; a 7.092, b 7.117, c 8.221, α 74.6, β 88.9, γ 63.6
Ta 0.701 0.435 0.139
Ta 0.131 0.899 0.091
Ta 0.921 0.622 0.432
Ta 0.777 0.839 0.806
Se 0.602 0.362 0.545
Se 0.222 0.066 0.665
Se 0.497 0.072 0.154
O 0.265 0.077 0.185
O 0.880 0.156 0.100
O 0.590 0.988 0.991
O 0.488 0.979 0.672
O 0.428 0.682 0.125
O 0.153 0.336 0.553
O 0.176 0.086 0.862
O 0.759 0.146 0.713
O 0.911 0.743 0.626
O 0.013 0.792 0.955
O 0.654 0.915 0.333
O 0.287 0.460 0.810
O 0.719 0.259 0.386
O 0.459 0.324 0.126
O 0.708 0.531 0.556
O 0.371 0.578 0.786
O 0.751 0.586 0.923
O 0.093 0.738 0.309
O 0.865 0.527 0.249
Ta has 6 O at 1.86–2.20 Å; Se has 3 or 4 O at 1.62–1.74 Å; O–O contacts of 1.21 Å.
By those neighbours, the Ta polyhedra share corners with one another and form a three-dimensional network; no two Se share an anion. All the bonds between cations and anions together form isolated groups and a three-dimensional network.

A calculation below may use another cell or other axes, or relax the structure again.

## Native point defects in polymorph S1 of Ta₄Se₃O₁₉

### The set-up

The host is state S1. Its space group is P1, with 52 atoms in the smallest cell that holds its spin order.

Each defect is put in a supercell of 104 atoms, whose edges are 9.73, 12.22 and 13.42 Å and whose angles are 87.7°, 106.4° and 70.1°. A defect lies 9.73 Å from its nearest image. The supercell's vectors are the rows (1, 1, 0), (0, 0, 1) and (1, −1, 0) in the small cell's. The cell is held at the perfect crystal's size and shape, as suits a dilute defect, and all the atoms move, with no symmetry imposed.

The energies are from VASP in r²SCAN+rVV10, with plane waves to 420 eV and lighter PAW datasets than the crystal's own relaxation had, as is usual for supercells. The supercell has one k-point, (0.230, 0.312, 0.292), chosen so that the waves of the shortest lattice vectors are small there, which is meant to average a defect level's dispersion. A second point, (0.147, −0.397, 0.458), is used to measure the error of that choice. VASP's output for the small cell, with these settings, ended as follows.

```
       N       E                     dE             d eps       ncg     rms          rms(c)
...
DAV:  17    -0.791161689535E+03    0.16157E-01   -0.82977E-03 14620   0.267E-01    0.401E+00
DAV:  18    -0.791143837646E+03    0.17852E-01   -0.17267E-02 14460   0.380E-01    0.272E+00
DAV:  19    -0.791133406949E+03    0.10431E-01   -0.14698E-02 14540   0.358E-01    0.162E+00
DAV:  20    -0.791128772914E+03    0.46340E-02   -0.85722E-03 14600   0.277E-01    0.714E-01
DAV:  21    -0.791127795508E+03    0.97741E-03   -0.15482E-03 14600   0.105E-01    0.499E-01
DAV:  22    -0.791127249786E+03    0.54572E-03   -0.11209E-03 14540   0.103E-01    0.132E-01
DAV:  23    -0.791127176798E+03    0.72989E-04   -0.32177E-04 14240   0.434E-02    0.506E-02
DAV:  24    -0.791127171572E+03    0.52260E-05   -0.20239E-05  7790   0.138E-02
   1 F= -.79112717E+03 E0= -.79112717E+03  d E =-.104240E-56  mag=    -0.0000

  free  energy   TOTEN  =      -791.12717157 eV
  energy  without entropy=     -791.12717157  energy(sigma->0) =     -791.12717157
```

The perfect supercell's runs took 23 min of wall time on 16 CPU cores. VASP's last iterations for it, and its energy in eV, were these.

```
       N       E                     dE             d eps       ncg     rms          rms(c)
...
DAV:   6    -0.158222466907E+04    0.73231E-02   -0.11535E-01  1600   0.664E-01    0.327E-01
DAV:   7    -0.158222454919E+04    0.11989E-03   -0.14885E-02  1504   0.262E-01    0.286E-01
DAV:   8    -0.158222341142E+04    0.11378E-02   -0.53859E-03  1544   0.171E-01    0.219E-01
DAV:   9    -0.158222253538E+04    0.87605E-03   -0.22770E-03  1592   0.128E-01    0.146E-01
DAV:  10    -0.158222179723E+04    0.73815E-03   -0.18341E-03  1384   0.140E-01    0.887E-02
DAV:  11    -0.158222169990E+04    0.97324E-04   -0.96422E-04  1216   0.706E-02
   1 F= -.15822217E+04 E0= -.15822217E+04  d E =-.347931E-35  mag=    -0.0000

  free  energy   TOTEN  =     -1582.22169990 eV
  energy  without entropy=    -1582.22169990  energy(sigma->0) =    -1582.22169990
```

With the second sampling of k, which measures the error of the first, it gave this.

```
   1 F= -.15822639E+04 E0= -.15822639E+04  d E =-.592251E-41  mag=    -0.0000
```

Its levels round the gap, in eV, were these.

```
 spin component 1
 k-point     1 :       0.2300    0.3120    0.2920
  band No.  band energies     occupation
    347       0.0396      1.00000
    348       0.0506      1.00000
    349       0.1597      1.00000
    350       0.1724      1.00000
    351       0.2290      1.00000
    352       0.2387      1.00000
    353       2.9483      0.00000
    354       2.9501      0.00000
    355       3.0441      0.00000
    356       3.0458      0.00000
    357       3.9619      0.00000
    358       4.0541      0.00000
 spin component 2
 k-point     1 :       0.2300    0.3120    0.2920
  band No.  band energies     occupation
    347       0.0333      1.00000
    348       0.0449      1.00000
    349       0.1677      1.00000
    350       0.1857      1.00000
    351       0.2231      1.00000
    352       0.2277      1.00000
    353       2.9503      0.00000
    354       2.9521      0.00000
    355       3.0455      0.00000
    356       3.0471      0.00000
    357       3.9614      0.00000
    358       4.0531      0.00000
```

It printed this electrostatic potential at each atom, as an electron's energy in eV. Its atoms are O 1 to 76, Se 77 to 88 and Ta 89 to 104.

```
       1 -77.6096       2 -76.5463       3 -77.6021       4 -77.4566       5 -76.5642
       6 -77.7567       7 -77.3066       8 -77.1158       9 -76.8988      10 -76.9929
      11 -77.8262      12 -80.1819      13 -77.0715      14 -77.5376      15 -77.0826
      16 -80.1294      17 -76.7435      18 -76.9385      19 -76.8376      20 -77.6208
      21 -76.5546      22 -77.6000      23 -77.4722      24 -76.5539      25 -77.7438
      26 -77.2915      27 -77.0934      28 -76.9037      29 -76.9966      30 -77.8233
      31 -80.1823      32 -77.0488      33 -77.5442      34 -77.0590      35 -80.1295
      36 -76.7448      37 -76.9294      38 -76.8330      39 -77.6089      40 -76.5471
      41 -77.6023      42 -77.4562      43 -76.5650      44 -77.7566      45 -77.3057
      46 -77.1159      47 -76.8983      48 -76.9927      49 -77.8273      50 -80.1822
      51 -77.0716      52 -77.5376      53 -77.0821      54 -80.1298      55 -76.7431
      56 -76.9373      57 -76.8391      58 -77.6211      59 -76.5533      60 -77.6020
      61 -77.4724      62 -76.5543      63 -77.7431      64 -77.2910      65 -77.0930
      66 -76.9035      67 -76.9962      68 -77.8240      69 -80.1824      70 -77.0489
      71 -77.5434      72 -77.0593      73 -80.1297      74 -76.7456      75 -76.9291
      76 -76.8335      77 -63.3515      78 -63.8496      79 -64.9079      80 -63.3283
      81 -63.8316      82 -64.9127      83 -63.3511      84 -63.8489      85 -64.9078
      86 -63.3279      87 -63.8312      88 -64.9137      89 -47.4798      90 -47.6279
      91 -47.8209      92 -47.6283      93 -47.4661      94 -47.6164      95 -47.8105
      96 -47.6430      97 -47.4805      98 -47.6283      99 -47.8211     100 -47.6285
     101 -47.4667     102 -47.6161     103 -47.8115     104 -47.6432
```

With these settings the largest force in the small cell was 1.311 eV/Å, so its atoms were relaxed again, which left 0.015 eV/Å on a 4×3×2 mesh. All the work on the small cell took 37 min of wall time on 60 CPU cores. The perfect supercell's energy is −1582.2217 eV, or −15.2137 eV per atom, against −791.1272/52 = −15.2140 from the small cell on that mesh. Defects are compared with the perfect supercell, and the second sampling shows how much of that difference cancels. The ions' moments start with 2 O up and 2 O down in the cell of 52 atoms, an order taken from the study of its magnetism. No Hubbard term is added.

A defect's formation energy is

E_f = E_defect − E_perfect + E_corr − Σ n_i μ_i + q (E_v + E_F),

where n_i atoms of element i are added from a reservoir at the chemical potential μ_i, q is the defect's charge, E_v is the top of the valence band, E_F is the Fermi level above it, and E_corr removes what the charge owes to the cell's finite size. The sections that follow find each term.

### The band edges and the screening

These are the small cell's levels, in eV, at the k-points that hold the valence band's top and the conduction band's bottom.

```
 spin component 1
 k-point     1 :      -0.5000    0.5000   -0.5000
  band No.  band energies     occupation
    173       0.0147      1.00000
    174       0.0596      1.00000
    175       0.1890      1.00000
    176       0.2881      1.00000
    177       2.9446      0.00000
    178       3.0501      0.00000
    179       3.9281      0.00000

 spin component 1
 k-point    10 :       0.5000    0.0000    0.5000
  band No.  band energies     occupation
    174       0.0428      1.00000
    175       0.2480      1.00000
    176       0.2630      1.00000
    177       2.9434      0.00000
    178       3.0478      0.00000
    179       4.0407      0.00000
    180       4.0473      0.00000
```

In the small cell the valence band's top is at 0.288 eV and the conduction band's bottom at 2.943 eV, from the cell's mean electrostatic potential. That is a gap of 2.66 eV, against 2.80 eV with the fuller PAW datasets and cutoff of the crystal's own relaxation, where the spins were also parallel.

The edges aren't shifted to a hybrid functional's here, so E_v = 0.288 eV and the gap of 2.66 eV are those of r²SCAN+rVV10. The calculation of the optical properties, which has its error bar, gave this polymorph an HSE06 gap of 4.20 eV, 1.54 eV wider than the one used here. So a level's distance from an edge may be off by about that much, and the free carriers are probably overcounted.

A charged defect is screened by both the electrons and the relaxed ions, so its correction needs the static permittivity.

The tensor is the one that DFT gave for this polymorph's dielectric response, and its principal values are 16.2, 17.5 and 21.0.

| Static permittivity | x | y | z |
|---|---|---|---|
| x | 16.64 | −0.23 | −0.65 |
| y | −0.23 | 18.36 | −1.80 |
| z | −0.65 | −1.80 | 19.69 |

### The chemical potentials

The potentials must add up to the crystal's energy, and mustn't be so high that another phase would grow instead. From the competing phases that the structure search had relaxed in its learned potential, those that bound this region were picked, with the pure elements, and calculated with the supercells' settings. Each takes the form that that potential puts lowest at 0 K, or a nearly equal one, so molecular elements are solids or lone molecules with no thermal energy. A phase whose cell had already been relaxed in DFT, for the crystal's stability, keeps that cell, and only its atoms move.

VASP's last line for each phase is this, with the cell that it's for.

```
Se8O16          1 F= -.22313741E+03 E0= -.22313741E+03  d E =-.220369E-20
Ta1             1 F= -.48417290E+02 E0= -.48415180E+02  d E =-.422018E-02
Se3             1 F= -.42476266E+02 E0= -.42476266E+02  d E =-.316101E-14
O10Ta4          1 F= -.29477673E+03 E0= -.29477673E+03  d E =-.200211E-55
O36Se8Ta8       1 F= -.81446527E+03 E0= -.81446527E+03  d E =-.375211E-57
O2              1 F= -.11352063E+02 E0= -.11352063E+02  d E =-.307837E-23  mag=     2.0000
```

A phase's energy is its E0 over its atoms, and its formation energy is that less the pure elements' in the same proportions. For the crystal that is −15.2140 − (0.1538 × (−48.4152) + 0.1154 × (−14.1588) + 0.7308 × (−5.6760)) = −1.984 eV per atom.

| Phase | Space group | Energy (eV/atom) | Formation energy (eV/atom) | In the learned potential | Source | Wall time |
|---|---|---|---|---|---|---|
| SeO₂ | P4_2/mbc | −9.2974 | −0.794 | −0.757 | DFT | 6 min on 60 CPU cores, with the cell's relaxation |
| Ta | Im-3m | −48.4152 | 0.000 | 0.000 | DFT | 51 s on 16 CPU cores, with the cell's relaxation |
| Se | P3_221 | −14.1588 | 0.000 | 0.000 | DFT | 3 min on 16 CPU cores, with the cell's relaxation |
| Ta₂O₅ | C2/c | −21.0555 | −3.168 | −3.044 | DFT | 5 min on 16 CPU cores, with the cell held |
| Ta₂Se₂O₉ | P2_1/c | −15.6628 | −2.106 | −2.031 | DFT | 15 min on 60 CPU cores, with the cell held |
| O | a lone molecule | −5.6760 | 0.000 | 0.000 | DFT | 9 min on 16 CPU cores, with the cell held |
| Ta₄Se₃O₁₉ | P1 | −15.2140 | −1.984 |  | DFT |  |

With these settings the crystal lies 22 meV per atom above a mixture of Ta₂O₅, Ta₂Se₂O₉ and O, so no chemical potentials make it stable. A choice has to be made, and the one made here is to raise every other phase by those 22 meV per atom. The crystal then just touches that mixture, and the potentials can move only as far as the mixture's own can. This describes a metastable crystal that is kept from splitting, and a potential can exceed its pure element's by that much.

Writing Δμ for a potential less the pure element's, the crystal requires 0.1538 Δμ(Ta) + 0.1154 Δμ(Se) + 0.7308 Δμ(O) = −1.984 eV. The region's corners are these, in eV.

| Δμ(Ta) | Δμ(Se) | Δμ(O) | Phases that it touches |
|---|---|---|---|
| −11.07 | −2.58 | 0.02 | Ta₂O₅, Ta₂Se₂O₉, O |

So the neighbouring phases leave the potentials no room, and there is only one condition, fixed by those rival phases.

### Choosing each defect's site

The small cell has 26 distinct sites, and the widest corners of the atoms' Voronoi cells give 8 distinct voids. Its vectors are (−7.092, −0.009, 0.007), (2.997, 4.003, −7.882) and (−3.322, −8.752, −7.857) Å.

| Site | Fractional coordinates | In the small cell | Nearest atom (Å) |
|---|---|---|---|
| Ta1 | 0.299 0.648 0.213 | 2 |  |
| Ta2 | 0.869 0.904 0.005 | 2 |  |
| Ta3 | 0.079 0.595 0.973 | 2 |  |
| Ta4 | 0.223 0.517 0.677 | 2 |  |
| Se1 | 0.398 0.408 0.047 | 2 |  |
| Se2 | 0.778 0.201 0.134 | 2 |  |
| Se3 | 0.503 0.459 0.387 | 2 |  |
| O1 | 0.735 0.446 0.369 | 2 |  |
| O2 | 0.120 0.528 0.372 | 2 |  |
| O3 | 0.410 0.499 0.511 | 2 |  |
| O4 | 0.512 0.654 0.675 | 2 |  |
| O5 | 0.572 0.778 0.097 | 2 |  |
| O6 | 0.847 0.392 0.055 | 2 |  |
| O7 | 0.824 0.112 0.026 | 2 |  |
| O8 | 0.241 0.217 0.071 | 2 |  |
| O9 | 0.089 0.559 0.815 | 2 |  |
| O10 | 0.987 0.419 0.627 | 2 |  |
| O11 | 0.346 0.791 0.876 | 2 |  |
| O12 | 0.713 0.325 0.865 | 2 |  |
| O13 | 0.281 0.437 0.177 | 2 |  |
| O14 | 0.541 0.599 0.275 | 2 |  |
| O15 | 0.292 0.488 0.956 | 2 |  |
| O16 | 0.629 0.396 0.818 | 2 |  |
| O17 | 0.249 0.332 0.746 | 2 |  |
| O18 | 0.907 0.715 0.977 | 2 |  |
| O19 | 0.135 0.639 0.112 | 2 |  |
| void 1 | 0.672 0.670 0.853 | 2 | 2.51 |
| void 2 | 0.912 0.292 0.281 | 2 | 2.38 |
| void 3 | 0.822 0.651 0.815 | 2 | 2.32 |
| void 4 | 0.603 0.180 0.436 | 2 | 2.27 |
| void 5 | 0.905 0.702 0.269 | 2 | 2.26 |
| void 6 | 0.931 0.381 0.221 | 2 | 2.25 |
| void 7 | 0.575 0.406 0.192 | 2 | 2.24 |
| void 8 | 0.646 0.021 0.617 | 2 | 2.2 |

Every vacancy, interstitial and antisite was first relaxed, shaken and neutral, in the potential PET-MAD, with the far atoms held, and the lowest site of each kind went on to DFT. Cations and anions were put on one another's sites only where their electronegativities are close. Such a potential knows no charge states, so a charged defect may prefer another site. The table gives the energy that it returned for each, in eV, with a star where the relaxation hadn't ended. The perfect supercell's was −835.097.

| Defect | Sites | Chosen |
|---|---|---|
| Ta vacancy | Ta1 −806.916*; Ta2 −808.008*; Ta3 −807.467; Ta4 −809.325* | Ta4 |
| Ta interstitial | void 1 −849.584*; void 2 −850.279*; void 3 −849.756; void 4 −851.682*; void 5 −851.163*; void 6 −850.317*; void 7 −851.698*; void 8 −850.463 | void 7 |
| Ta-on-Se antisite | Se1 −849.183; Se2 −849.576*; Se3 −849.126 | Se2 |
| Se vacancy | Se1 −827.002*; Se2 −826.803*; Se3 −823.736* | Se1 |
| Se interstitial | void 1 −837.477; void 2 −837.324; void 3 −837.334; void 4 −837.563; void 5 −837.707; void 6 −836.468; void 7 −836.063; void 8 −836.171 | void 5 |
| Se-on-Ta antisite | Ta1 −817.985; Ta2 −817.539; Ta3 −818.004; Ta4 −818.078 | Ta4 |
| O vacancy | O1 −828.655; O2 −826.729; O3 −828.963; O4 −827.285*; O5 −826.865; O6 −827.508; O7 −828.173*; O8 −828.149*; O9 −829.740; O10 −829.230*; O11 −828.499; O12 −830.812; O13 −828.575; O14 −829.105; O15 −827.969; O16 −826.416*; O17 −826.461; O18 −826.322; O19 −828.644 | O12 |
| O interstitial | void 1 −839.928; void 2 −840.364; void 3 −840.359; void 4 −838.961; void 5 −840.016*; void 6 −840.371; void 7 −837.939; void 8 −840.110* | void 6 |

Together these 57 relaxations took 6 min of wall time on 60 CPU cores.

### How a charged supercell is read

A charged supercell has a neutralising background, and its charge meets its own images. The correction is that of Kumagai and Oba: the energy of a point charge's lattice in the permittivity above is taken away, and so is q times the constant by which the potential at the far atoms differs from that point charge's. The scatter about that constant, to which strain, shifted layers and any carrier held far from the defect also add, goes into the error bar. One thing is added to their method. A host atom whose potential misses the far atoms' median by over 1.5 V, and five times their median miss, has usually changed its charge or its bonds. So it and its nearest neighbours aren't counted among the far atoms.

Each defect's orbitals are measured from the perfect supercell's highest filled level, 0.239 eV, after aligning the two cells' mean potentials. Those well inside its gap, which ends at 2.71 eV on this scale, are listed, with the last filled and first empty ones. That highest level isn't E_v, since the supercell's one k-point misses the true band edges. In the same functional those lie at 0.05 and 2.70 eV on this scale. Atoms are numbered as in each supercell.

An orbital spans 1/Σw² atoms, where w are its shares in the atoms' spheres. The perfect supercell's highest filled and lowest empty orbitals span 27.8 and 4.4. A carrier counts as gone to a band if its orbital spans over 40% as many atoms as that band's, and lies no more than 0.35 eV into the gap from it. If the orbital closely resembles the band's own, twice that depth is allowed. An orbital that spans at most 12 atoms, and is centred within 3.2 Å of the defect, always counts as the defect's own. So does one that is mostly on a single ion, or whose band's edge is itself a level of single ions.

### The defects, one by one

Each energy's error bar adds these in quadrature, in this order: its change with the second sampling of k, the charge times the scatter of the far atoms' potentials, and the energy that the optimiser still expected to gain, or that of the last three steps where a large force was left. The sum goes up to the next 0.01 eV, unless it's within 0.003 eV of the one below, and is never under 0.01 eV. In VASP's lines F is the free energy and E0 the energy without smearing, which is the one used, and the count of steps starts again whenever the program did. Each defect's first charges were guessed from its ions' nominal charges or valence electrons, and go up to three steps towards neutral or just past it. The cheaper defects at least got a further charge where the last was stable and wouldn't repel another carrier, or lost a carrier to a band, and some a second start where two charges had relaxed to different structures. Where a cation can lose or gain a lone pair, a charge two away from the nominal one was also started that way, though its carriers may have ended elsewhere, as its orbitals show. A transition level's error bar is found in the same way, from the difference of its two states' changes with k and from their other parts, over the change of charge.

The nominal charges, +5 for Ta, +6 for Se and −2 for O, balance the formula and choose the charges and dopants that are tried. They needn't be the ions' real ones.

#### The Ta vacancy, on site Ta4

##### Charge −2

VASP printed this energy after each step of the relaxation, in eV, and then these last iterations.

```
   1 F= -.15104700E+04 E0= -.15104688E+04  d E =-.231160E-02  mag=     2.8510
   1 F= -.15107521E+04 E0= -.15107521E+04  d E =-.151075E+04  mag=    -2.9990
   2 F= -.15117528E+04 E0= -.15117528E+04  d E =-.151175E+04  mag=    -3.0013
   3 F= -.15110881E+04 E0= -.15110881E+04  d E =-.151109E+04  mag=    -3.0031
   4 F= -.15123897E+04 E0= -.15123897E+04  d E =-.151239E+04  mag=    -2.9993
   5 F= -.15127380E+04 E0= -.15127380E+04  d E =-.151274E+04  mag=    -2.9994
   6 F= -.15126565E+04 E0= -.15126565E+04  d E =-.151266E+04  mag=    -2.9996
   7 F= -.15128885E+04 E0= -.15128885E+04  d E =-.151289E+04  mag=    -2.9996
   8 F= -.15129533E+04 E0= -.15129533E+04  d E =-.151295E+04  mag=    -3.0006
   9 F= -.15129661E+04 E0= -.15129661E+04  d E =-.151297E+04  mag=    -3.0005
  10 F= -.15129745E+04 E0= -.15129745E+04  d E =-.151297E+04  mag=    -2.9996
  11 F= -.15129753E+04 E0= -.15129753E+04  d E =-.151298E+04  mag=    -3.0001
  12 F= -.15129952E+04 E0= -.15129952E+04  d E =-.151300E+04  mag=    -2.9998
  13 F= -.15130112E+04 E0= -.15130112E+04  d E =-.151301E+04  mag=    -2.9996
  14 F= -.15130295E+04 E0= -.15130295E+04  d E =-.151303E+04  mag=    -3.0000
  15 F= -.15130370E+04 E0= -.15130370E+04  d E =-.151304E+04  mag=    -3.0000
  16 F= -.15130522E+04 E0= -.15130522E+04  d E =-.151305E+04  mag=    -3.0001
  17 F= -.15130499E+04 E0= -.15130499E+04  d E =-.151305E+04  mag=    -2.9994
  18 F= -.15130549E+04 E0= -.15130549E+04  d E =-.151305E+04  mag=    -3.0001
  19 F= -.15130582E+04 E0= -.15130582E+04  d E =-.151306E+04  mag=    -3.0001
  20 F= -.15130663E+04 E0= -.15130663E+04  d E =-.151307E+04  mag=    -3.0000
  21 F= -.15130623E+04 E0= -.15130623E+04  d E =-.151306E+04  mag=    -3.0001
  22 F= -.15130777E+04 E0= -.15130777E+04  d E =-.151308E+04  mag=    -3.0000
  23 F= -.15130723E+04 E0= -.15130723E+04  d E =-.151307E+04  mag=    -3.0000
  24 F= -.15130856E+04 E0= -.15130856E+04  d E =-.151309E+04  mag=    -3.0000
  25 F= -.15130801E+04 E0= -.15130801E+04  d E =-.151308E+04  mag=    -3.0000
  26 F= -.15130893E+04 E0= -.15130893E+04  d E =-.151309E+04  mag=    -3.0000
  27 F= -.15130833E+04 E0= -.15130833E+04  d E =-.151308E+04  mag=    -2.9999
  28 F= -.15130906E+04 E0= -.15130906E+04  d E =-.151309E+04  mag=    -2.9998
  29 F= -.15130830E+04 E0= -.15130830E+04  d E =-.151308E+04  mag=    -3.0000
  30 F= -.15130916E+04 E0= -.15130916E+04  d E =-.151309E+04  mag=    -3.0000
  31 F= -.15130850E+04 E0= -.15130850E+04  d E =-.151308E+04  mag=    -3.0001
   1 F= -.15130851E+04 E0= -.15130851E+04  d E =-.113739E-37  mag=    -3.0000

       N       E                     dE             d eps       ncg     rms          rms(c)
DAV:   1    -0.151308515628E+04   -0.15131E+04   -0.13384E-03  1360   0.100E-01    0.581E-02
DAV:   2    -0.151308509727E+04    0.59010E-04   -0.25521E-04   808   0.402E-02    0.488E-02
DAV:   3    -0.151308507379E+04    0.23474E-04   -0.79578E-04  1120   0.582E-02    0.236E-02
DAV:   4    -0.151308506824E+04    0.55563E-05   -0.10334E-04   760   0.274E-02
   1 F= -.15130851E+04 E0= -.15130851E+04  d E =-.113739E-37  mag=    -3.0000

  free  energy   TOTEN  =     -1513.08506824 eV
  energy  without entropy=    -1513.08506824  energy(sigma->0) =    -1513.08506824
```

It has 3 holes more than the nominal charges would give. It started from the perfect crystal's positions, with the bonds round one or two ions bent to hold the extra charge, slightly shaken. In 33 steps F fell by 2.62 eV, E0 ended at −1513.0851 eV, and the largest force ended at 0.153 eV/Å. The cell's moment is −3.00 μB, against 0.00 without the defect. The relaxation and the second sampling of k took 112 min of wall time on 16 CPU cores.

Its atoms are O 1 to 76, Se 77 to 88 and Ta 89 to 103. These are the relaxed atoms nearest to the defect, and any others that moved far, with the moments that VASP found in their spheres.

| Atom | From the defect (Å) | Offset x, y, z (Å) | Moved (Å) | Moment (μB) |
|---|---|---|---|---|
| O9 | 2.07 | 0.79 −0.97 −1.65 | 0.30 | 0.72 |
| O3 | 2.07 | −0.74 1.35 1.39 | 0.14 | 0.00 |
| O4 | 2.21 | −1.76 0.49 −1.24 | 0.23 | 0.01 |
| O48 | 2.25 | 1.74 −0.02 1.41 | 0.32 | 0.70 |
| O17 | 2.31 | −1.21 −1.80 0.80 | 0.55 | 0.69 |
| O27 | 2.50 | 1.66 1.72 −0.73 | 0.83 | 0.01 |
| Se80 | 3.14 | 0.67 2.46 −1.83 | 0.47 | 0.00 |
| O50 | 3.15 | 2.07 −2.38 0.13 | 0.35 | −0.87 |
| O15 | 3.52 | −1.44 −2.53 −1.97 | 0.07 | 0.02 |
| O38 | 3.54 | −0.29 −0.89 3.41 | 0.10 | 0.00 |
| O54 | 3.57 | 3.09 −1.78 −0.16 | 0.31 | −0.75 |
| Ta92 | 3.61 | −1.78 −1.75 2.61 | 0.03 | −0.06 |
| Se81 | 3.63 | −3.29 0.99 −1.17 | 0.15 | 0.00 |
| Se79 | 3.66 | −1.16 2.27 2.63 | 0.13 | 0.00 |
| O64 | 4.02 | 3.71 1.43 0.61 | 0.34 | 0.08 |
| O62 | 5.18 | 4.34 −0.19 2.83 | 0.33 | 0.00 |

On the way, 4 of the magnetic ions' moments turned over, so this energy also has that change of spin order in it.

VASP's levels round the last filled one were these, in eV.

```
 spin component 1
 k-point     1 :       0.2300    0.3120    0.2920
  band No.  band energies     occupation
    341      -0.0200      1.00000
    342       0.0284      1.00000
    343       0.1226      1.00000
    344       0.1620      1.00000
    345       0.3591      1.00000
    346       0.6321      1.00000
    347       2.2011      0.00000
    348       2.6850      0.00000
    349       2.8259      0.00000
    350       2.8644      0.00000
    351       2.9464      0.00000
    352       2.9668      0.00000
 spin component 2
 k-point     1 :       0.2300    0.3120    0.2920
  band No.  band energies     occupation
    344       0.1352      1.00000
    345       0.1707      1.00000
    346       0.1839      1.00000
    347       0.2582      1.00000
    348       0.3910      1.00000
    349       0.6585      1.00000
    350       1.6865      0.00000
    351       1.8495      0.00000
    352       2.0738      0.00000
    353       2.1369      0.00000
    354       3.7764      0.00000
    355       3.8410      0.00000
```

The mean potential at the atoms differs from the perfect cell's so that +0.139 eV is added to each, and the perfect cell's highest filled level, 0.239 eV, is taken away. The shares are from VASP's projections on the atoms.

| Spin | Band | Level (eV) | Filling | Atoms spanned | Largest shares |
|---|---|---|---|---|---|
| up | 345 | 0.26 | 1.00 | 10.8 | O27 21%, O32 12%, Se80 10% |
| up | 346 | 0.53 | 1.00 | 4.5 | O4 43%, Se81 12%, O26 11% |
| up | 347 | 2.10 | 0.00 | 2.2 | O69 51%, O73 43% |
| up | 348 | 2.58 | 0.00 | 2.3 | O12 49%, O16 45% |
| down | 347 | 0.16 | 1.00 | 8.4 | O9 23%, O27 22%, O34 9% |
| down | 348 | 0.29 | 1.00 | 12.8 | O27 20%, O32 10%, Se80 9% |
| down | 349 | 0.56 | 1.00 | 4.8 | O4 42%, Se81 13%, O26 11% |
| down | 350 | 1.59 | 0.00 | 2.4 | O48 63%, Ta101 10%, O64 10% |
| down | 351 | 1.75 | 0.00 | 2.5 | O9 61%, Ta91 12%, O56 6% |
| down | 352 | 1.97 | 0.00 | 2.7 | O17 58%, O21 12%, Ta92 9% |
| down | 353 | 2.04 | 0.00 | 2.2 | O69 49%, O73 46% |

VASP's potentials at the atoms were these, in eV.

```
       1 -77.3687       2 -76.7232       3 -76.6450       4 -76.1865       5 -76.6988
       6 -78.1433       7 -77.7226       8 -77.5038       9 -76.6682      10 -76.9570
      11 -77.9966      12 -80.4044      13 -77.4168      14 -77.3755      15 -77.5037
      16 -80.3748      17 -76.7128      18 -77.2843      19 -76.8588      20 -77.8625
      21 -76.8675      22 -77.8504      23 -77.8425      24 -76.8681      25 -77.4424
      26 -76.9952      27 -76.6036      28 -77.1870      29 -77.3200      30 -77.5039
      31 -80.2823      32 -76.9866      33 -77.8607      34 -76.8186      35 -80.2276
      36 -77.0546      37 -76.7774      38 -76.9967      39 -77.9482      40 -76.8016
      41 -77.9003      42 -77.2304      43 -76.8425      44 -77.9838      45 -77.6320
      46 -77.4438      47 -77.1742      48 -76.9601      49 -78.2361      50 -80.2465
      51 -77.4019      52 -77.8885      53 -77.4174      54 -80.2042      55 -76.8865
      56 -77.2983      57 -77.1673      58 -77.9700      59 -76.8204      60 -77.9899
      61 -77.7771      62 -76.6730      63 -77.9646      64 -77.6321      65 -77.1954
      66 -77.1602      67 -77.3547      68 -78.0814      69 -80.4988      70 -77.1275
      71 -77.7620      72 -77.2462      73 -80.4760      74 -77.1025      75 -77.2353
      76 -76.9984      77 -63.7730      78 -64.2815      79 -64.3826      80 -63.0550
      81 -63.0403      82 -65.1638      83 -63.7200      84 -64.1884      85 -65.2341
      86 -63.4926      87 -63.9903      88 -65.3012      89 -47.5965      90 -47.8942
      91 -47.7801      92 -47.3172      93 -47.6926      94 -47.8805      95 -47.9483
      96 -47.7549      97 -47.9015      98 -48.1578      99 -47.7648     100 -47.6046
     101 -47.4847     102 -47.9081     103 -47.9256
```

The point-charge model gives +0.391 eV for the images. Beyond 4.87 Å the 66 far atoms' potentials differ from the model's by +0.185 V, with a scatter of 0.124 V. So E_corr = 0.391 − (−2)(0.185) = +0.760 eV.

E_defect − E_perfect = −1513.0851 − (−1582.2217) = 69.137 eV.

With the second sampling of k the same atoms gave this.

```
   1 F= -.15135959E+04 E0= -.15135959E+04  d E =-.429247E-38  mag=    -1.0000
```

There the difference is −1513.5959 − (−1582.2639) = 68.668 eV. The error bar is √(0.469² + 0.248² + 0.013²), which is rounded to 0.53 eV.

Against the pure elements, with E_F = 0, E_f = 69.137 + (0.760) + (−48.415) + (−2)(0.288) = 20.91 ± 0.53 eV. It becomes 20.91 + (−11.07) = 9.84 eV when fixed by the rival phases.

##### Charge −3

VASP printed this energy after each step of the relaxation, in eV, and then these last iterations.

```
   1 F= -.15088844E+04 E0= -.15088823E+04  d E =-.410657E-02  mag=     2.1487
   1 F= -.15097848E+04 E0= -.15097848E+04  d E =-.150978E+04  mag=     2.0000
   2 F= -.15103003E+04 E0= -.15103003E+04  d E =-.151030E+04  mag=     2.0000
   3 F= -.15091934E+04 E0= -.15091934E+04  d E =-.150919E+04  mag=     2.0000
   4 F= -.15118804E+04 E0= -.15118804E+04  d E =-.151188E+04  mag=     2.0000
   5 F= -.15115817E+04 E0= -.15115817E+04  d E =-.151158E+04  mag=     2.0000
   6 F= -.15123534E+04 E0= -.15123534E+04  d E =-.151235E+04  mag=     2.0000
   7 F= -.15125775E+04 E0= -.15125775E+04  d E =-.151258E+04  mag=     2.0000
   8 F= -.15124886E+04 E0= -.15124886E+04  d E =-.151249E+04  mag=     2.0000
   9 F= -.15126900E+04 E0= -.15126900E+04  d E =-.151269E+04  mag=     2.0000
  10 F= -.15127263E+04 E0= -.15127263E+04  d E =-.151273E+04  mag=     2.0000
  11 F= -.15127237E+04 E0= -.15127237E+04  d E =-.151272E+04  mag=     2.0000
  12 F= -.15127389E+04 E0= -.15127389E+04  d E =-.151274E+04  mag=     2.0000
  13 F= -.15127270E+04 E0= -.15127270E+04  d E =-.151273E+04  mag=     2.0000
  14 F= -.15127634E+04 E0= -.15127634E+04  d E =-.151276E+04  mag=     2.0000
  15 F= -.15127566E+04 E0= -.15127566E+04  d E =-.151276E+04  mag=     2.0000
  16 F= -.15127832E+04 E0= -.15127832E+04  d E =-.151278E+04  mag=     2.0000
  17 F= -.15127719E+04 E0= -.15127719E+04  d E =-.151277E+04  mag=     2.0000
  18 F= -.15127922E+04 E0= -.15127922E+04  d E =-.151279E+04  mag=     2.0000
  19 F= -.15127841E+04 E0= -.15127841E+04  d E =-.151278E+04  mag=     2.0000
  20 F= -.15127978E+04 E0= -.15127978E+04  d E =-.151280E+04  mag=     2.0000
  21 F= -.15127919E+04 E0= -.15127919E+04  d E =-.151279E+04  mag=     2.0000
  22 F= -.15128026E+04 E0= -.15128026E+04  d E =-.151280E+04  mag=     2.0000
  23 F= -.15127964E+04 E0= -.15127964E+04  d E =-.151280E+04  mag=     2.0000
  24 F= -.15128046E+04 E0= -.15128046E+04  d E =-.151280E+04  mag=     2.0000
  25 F= -.15127932E+04 E0= -.15127932E+04  d E =-.151279E+04  mag=     2.0000
  26 F= -.15128079E+04 E0= -.15128079E+04  d E =-.151281E+04  mag=     2.0000
  27 F= -.15128020E+04 E0= -.15128020E+04  d E =-.151280E+04  mag=     2.0000
  28 F= -.15128090E+04 E0= -.15128090E+04  d E =-.151281E+04  mag=     2.0000
  29 F= -.15128001E+04 E0= -.15128001E+04  d E =-.151280E+04  mag=     2.0000
  30 F= -.15128111E+04 E0= -.15128111E+04  d E =-.151281E+04  mag=     2.0000
  31 F= -.15128009E+04 E0= -.15128009E+04  d E =-.151280E+04  mag=     2.0000
  32 F= -.15128121E+04 E0= -.15128121E+04  d E =-.151281E+04  mag=     2.0000
  33 F= -.15128030E+04 E0= -.15128030E+04  d E =-.151280E+04  mag=     2.0000
   1 F= -.15128035E+04 E0= -.15128035E+04  d E =-.189651E-13  mag=     2.0000

       N       E                     dE             d eps       ncg     rms          rms(c)
DAV:   1    -0.151280354548E+04   -0.15128E+04   -0.99830E-06   800   0.568E-03    0.203E-03
DAV:   2    -0.151280354564E+04   -0.16797E-06   -0.16001E-06   752   0.215E-03    0.236E-03
DAV:   3    -0.151280354581E+04   -0.16404E-06   -0.54695E-07   752   0.117E-03
   1 F= -.15128035E+04 E0= -.15128035E+04  d E =-.189651E-13  mag=     2.0000

  free  energy   TOTEN  =     -1512.80354581 eV
  energy  without entropy=    -1512.80354581  energy(sigma->0) =    -1512.80354581
```

It has 2 holes more than the nominal charges would give. It started from the perfect crystal's positions, with the bonds round one or two ions bent to hold the extra charge, slightly shaken. In 35 steps F fell by 3.92 eV, E0 ended at −1512.8036 eV, and the largest force ended at 0.255 eV/Å. The cell's moment is 2.00 μB, against 0.00 without the defect. The relaxation and the second sampling of k took 140 min of wall time on 16 CPU cores.

Its atoms are O 1 to 76, Se 77 to 88 and Ta 89 to 103. These are the relaxed atoms nearest to the defect, and any others that moved far, with the moments that VASP found in their spheres.

| Atom | From the defect (Å) | Offset x, y, z (Å) | Moved (Å) | Moment (μB) |
|---|---|---|---|---|
| O9 | 2.03 | 0.69 −1.00 −1.63 | 0.24 | 0.74 |
| O3 | 2.09 | −0.75 1.36 1.39 | 0.12 | 0.00 |
| O4 | 2.25 | −1.81 0.43 −1.26 | 0.30 | 0.01 |
| O48 | 2.27 | 1.77 −0.09 1.42 | 0.36 | 0.01 |
| O17 | 2.35 | −1.23 −1.83 0.80 | 0.58 | 0.71 |
| O27 | 2.51 | 1.61 1.78 −0.74 | 0.78 | 0.00 |
| Se80 | 3.19 | 0.64 2.50 −1.87 | 0.41 | 0.00 |
| O50 | 3.20 | 2.19 −2.34 0.06 | 0.22 | 0.88 |
| O15 | 3.53 | −1.45 −2.55 −1.97 | 0.07 | 0.02 |
| O38 | 3.54 | −0.26 −0.90 3.42 | 0.09 | 0.00 |
| Ta92 | 3.62 | −1.76 −1.74 2.63 | 0.03 | −0.06 |
| Se81 | 3.66 | −3.31 1.02 −1.18 | 0.13 | 0.00 |
| Se79 | 3.67 | −1.16 2.26 2.64 | 0.12 | 0.00 |
| O54 | 3.70 | 3.25 −1.77 −0.18 | 0.16 | 0.74 |

VASP's levels round the last filled one were these, in eV.

```
 spin component 1
 k-point     1 :       0.2300    0.3120    0.2920
  band No.  band energies     occupation
    344       0.1285      1.00000
    345       0.1641      1.00000
    346       0.2760      1.00000
    347       0.4115      1.00000
    348       0.4474      1.00000
    349       0.6573      1.00000
    350       2.5644      0.00000
    351       2.6294      0.00000
    352       2.7480      0.00000
    353       2.8445      0.00000
    354       3.7391      0.00000
    355       3.8389      0.00000
 spin component 2
 k-point     1 :       0.2300    0.3120    0.2920
  band No.  band energies     occupation
    342       0.1413      1.00000
    343       0.1889      1.00000
    344       0.2829      1.00000
    345       0.3891      1.00000
    346       0.4414      1.00000
    347       0.6613      1.00000
    348       1.8400      0.00000
    349       2.1520      0.00000
    350       2.6107      0.00000
    351       2.7690      0.00000
    352       2.9937      0.00000
    353       3.0744      0.00000
```

The mean potential at the atoms differs from the perfect cell's so that +0.113 eV is added to each, and the perfect cell's highest filled level, 0.239 eV, is taken away. The shares are from VASP's projections on the atoms.

| Spin | Band | Level (eV) | Filling | Atoms spanned | Largest shares |
|---|---|---|---|---|---|
| up | 346 | 0.15 | 1.00 | 7.2 | O48 34%, O27 8%, O64 6% |
| up | 347 | 0.29 | 1.00 | 9.5 | O48 26%, O27 14%, O34 6% |
| up | 348 | 0.32 | 1.00 | 9.6 | O27 26%, O48 12%, Se80 7% |
| up | 349 | 0.53 | 1.00 | 5.1 | O4 40%, Se81 12%, O26 11% |
| up | 350 | 2.44 | 0.00 | 2.2 | O69 49%, O73 46% |
| up | 351 | 2.50 | 0.00 | 2.3 | O69 51%, O73 43% |
| down | 344 | 0.16 | 1.00 | 8.2 | O48 30%, O27 13%, O64 6% |
| down | 345 | 0.26 | 1.00 | 13.5 | O27 18%, O48 11%, O32 9% |
| down | 346 | 0.31 | 1.00 | 7 | O48 27%, O27 23%, O34 7% |
| down | 347 | 0.53 | 1.00 | 4.9 | O4 41%, Se81 12%, O26 11% |
| down | 348 | 1.71 | 0.00 | 2.4 | O9 63%, Ta91 12%, O56 6% |
| down | 349 | 2.03 | 0.00 | 2.7 | O17 58%, O21 12%, Ta92 9% |
| down | 350 | 2.48 | 0.00 | 2.3 | O12 49%, O16 45% |

VASP's potentials at the atoms were these, in eV.

```
       1 -77.4050       2 -76.5621       3 -76.6977       4 -76.1635       5 -76.7311
       6 -78.2149       7 -77.7945       8 -77.5639       9 -76.7124      10 -76.9559
      11 -78.0788      12 -80.4617      13 -77.4686      14 -77.4393      15 -77.5677
      16 -80.4416      17 -76.6791      18 -77.3586      19 -76.9165      20 -77.9510
      21 -76.8503      22 -77.9334      23 -77.9057      24 -76.8955      25 -77.3927
      26 -77.0036      27 -76.4962      28 -77.2162      29 -77.3614      30 -77.5502
      31 -80.4027      32 -77.0188      33 -77.8825      34 -76.8032      35 -80.3460
      36 -77.1467      37 -76.7708      38 -76.9107      39 -77.5684      40 -76.8216
      41 -77.7365      42 -77.1886      43 -76.8485      44 -78.0472      45 -77.6939
      46 -77.4736      47 -77.1888      48 -75.5286      49 -78.2970      50 -80.1452
      51 -77.4682      52 -77.7770      53 -77.4668      54 -80.0689      55 -76.8481
      56 -77.3974      57 -77.2019      58 -78.0222      59 -76.8844      60 -78.0258
      61 -77.8814      62 -76.6333      63 -77.8741      64 -77.2293      65 -77.1277
      66 -77.1551      67 -77.4175      68 -77.9372      69 -80.6010      70 -77.1152
      71 -77.7894      72 -77.0404      73 -80.5466      74 -77.1352      75 -76.7448
      76 -76.9698      77 -63.8592      78 -64.3590      79 -64.4377      80 -63.0381
      81 -63.0498      82 -65.2303      83 -63.7832      84 -64.2730      85 -65.0600
      86 -63.4040      87 -63.8273      88 -65.3539      89 -47.5613      90 -47.9265
      91 -47.8447      92 -47.3310      93 -47.6936      94 -47.6684      95 -47.9393
      96 -47.7908      97 -47.9421      98 -48.2103      99 -47.7577     100 -47.5830
     101 -46.4954     102 -47.8514     103 -47.9668
```

The point-charge model gives +0.879 eV for the images. Beyond 4.87 Å the 66 far atoms' potentials differ from the model's by +0.156 V, with a scatter of 0.170 V. So E_corr = 0.879 − (−3)(0.156) = +1.347 eV.

E_defect − E_perfect = −1512.8036 − (−1582.2217) = 69.418 eV.

With the second sampling of k the same atoms gave this.

```
   1 F= -.15128425E+04 E0= -.15128425E+04  d E =-.348369E-46  mag=     2.0000
```

There the difference is −1512.8425 − (−1582.2639) = 69.421 eV. The error bar is √(0.003² + 0.509² + 0.015²), which is rounded to 0.51 eV.

Against the pure elements, with E_F = 0, E_f = 69.418 + (1.347) + (−48.415) + (−3)(0.288) = 21.49 ± 0.51 eV. It becomes 21.49 + (−11.07) = 10.42 eV when fixed by the rival phases.

##### Charge −4

VASP printed this energy after each step of the relaxation, in eV, and then these last iterations.

```
   1 F= -.15069782E+04 E0= -.15069742E+04  d E =-.802657E-02  mag=     1.3056
   1 F= -.15085351E+04 E0= -.15085351E+04  d E =-.150854E+04  mag=     1.0000
   2 F= -.15090605E+04 E0= -.15090605E+04  d E =-.150906E+04  mag=     1.0000
   3 F= -.15078319E+04 E0= -.15078317E+04  d E =-.150783E+04  mag=     1.0000
   4 F= -.15106232E+04 E0= -.15106232E+04  d E =-.151062E+04  mag=     1.0000
   5 F= -.15093016E+04 E0= -.15093016E+04  d E =-.150930E+04  mag=     1.0000
   6 F= -.15111482E+04 E0= -.15111482E+04  d E =-.151115E+04  mag=     1.0000
   7 F= -.15109923E+04 E0= -.15109923E+04  d E =-.151099E+04  mag=     1.0000
   8 F= -.15114138E+04 E0= -.15114138E+04  d E =-.151141E+04  mag=     1.0000
   9 F= -.15113489E+04 E0= -.15113489E+04  d E =-.151135E+04  mag=     1.0000
  10 F= -.15115220E+04 E0= -.15115220E+04  d E =-.151152E+04  mag=     1.0000
  11 F= -.15114776E+04 E0= -.15114776E+04  d E =-.151148E+04  mag=     1.0000
  12 F= -.15115251E+04 E0= -.15115251E+04  d E =-.151153E+04  mag=     1.0000
  13 F= -.15115095E+04 E0= -.15115095E+04  d E =-.151151E+04  mag=     1.0000
  14 F= -.15115653E+04 E0= -.15115653E+04  d E =-.151157E+04  mag=     1.0000
  15 F= -.15115417E+04 E0= -.15115417E+04  d E =-.151154E+04  mag=     1.0000
  16 F= -.15115891E+04 E0= -.15115891E+04  d E =-.151159E+04  mag=     1.0000
  17 F= -.15115741E+04 E0= -.15115741E+04  d E =-.151157E+04  mag=     1.0000
  18 F= -.15115942E+04 E0= -.15115942E+04  d E =-.151159E+04  mag=     1.0000
  19 F= -.15115842E+04 E0= -.15115842E+04  d E =-.151158E+04  mag=     1.0000
  20 F= -.15115993E+04 E0= -.15115993E+04  d E =-.151160E+04  mag=     1.0000
  21 F= -.15115908E+04 E0= -.15115908E+04  d E =-.151159E+04  mag=     1.0000
  22 F= -.15116034E+04 E0= -.15116034E+04  d E =-.151160E+04  mag=     1.0000
  23 F= -.15115971E+04 E0= -.15115971E+04  d E =-.151160E+04  mag=     1.0000
  24 F= -.15116059E+04 E0= -.15116059E+04  d E =-.151161E+04  mag=     1.0000
  25 F= -.15115970E+04 E0= -.15115970E+04  d E =-.151160E+04  mag=     1.0000
  26 F= -.15116080E+04 E0= -.15116080E+04  d E =-.151161E+04  mag=     1.0000
  27 F= -.15116000E+04 E0= -.15116000E+04  d E =-.151160E+04  mag=     1.0000
  28 F= -.15116093E+04 E0= -.15116093E+04  d E =-.151161E+04  mag=     1.0000
  29 F= -.15116019E+04 E0= -.15116019E+04  d E =-.151160E+04  mag=     1.0000
   1 F= -.15116029E+04 E0= -.15116029E+04  d E =-.233829E-26  mag=     1.0000

       N       E                     dE             d eps       ncg     rms          rms(c)
DAV:   1    -0.151160289035E+04   -0.15116E+04   -0.32293E-05   752   0.975E-03    0.473E-03
DAV:   2    -0.151160289093E+04   -0.57495E-06   -0.58090E-06   752   0.378E-03    0.493E-03
DAV:   3    -0.151160289111E+04   -0.18161E-06   -0.21278E-06   752   0.218E-03
   1 F= -.15116029E+04 E0= -.15116029E+04  d E =-.233829E-26  mag=     1.0000

  free  energy   TOTEN  =     -1511.60289111 eV
  energy  without entropy=    -1511.60289111  energy(sigma->0) =    -1511.60289111
```

It has 1 hole more than the nominal charges would give. It started from the perfect crystal's positions, with the bonds round one or two ions bent to hold the extra charge, slightly shaken. In 31 steps F fell by 4.62 eV, E0 ended at −1511.6029 eV, and the largest force ended at 0.202 eV/Å. The cell's moment is 1.00 μB, against 0.00 without the defect. The relaxation and the second sampling of k took 197 min of wall time on 16 CPU cores.

Its atoms are O 1 to 76, Se 77 to 88 and Ta 89 to 103. These are the relaxed atoms nearest to the defect, and any others that moved far, with the moments that VASP found in their spheres.

| Atom | From the defect (Å) | Offset x, y, z (Å) | Moved (Å) | Moment (μB) |
|---|---|---|---|---|
| O9 | 2.03 | 0.71 −1.00 −1.62 | 0.23 | 0.74 |
| O3 | 2.12 | −0.76 1.42 1.38 | 0.11 | −0.01 |
| O17 | 2.17 | −1.22 −1.63 0.76 | 0.42 | 0.03 |
| O48 | 2.27 | 1.78 −0.07 1.40 | 0.35 | 0.01 |
| O4 | 2.29 | −1.79 0.50 −1.35 | 0.33 | 0.00 |
| O27 | 2.51 | 1.58 1.80 −0.73 | 0.75 | 0.00 |
| Se80 | 3.20 | 0.63 2.51 −1.87 | 0.38 | 0.00 |
| O50 | 3.21 | 2.18 −2.35 0.07 | 0.23 | 0.88 |
| Ta92 | 3.45 | −1.70 −1.76 2.43 | 0.22 | 0.00 |
| O38 | 3.50 | −0.24 −0.90 3.37 | 0.14 | 0.00 |
| O15 | 3.55 | −1.48 −2.54 −1.99 | 0.04 | 0.02 |
| Se81 | 3.67 | −3.31 1.03 −1.21 | 0.14 | 0.00 |
| Se79 | 3.70 | −1.17 2.31 2.64 | 0.10 | 0.00 |
| O54 | 3.70 | 3.24 −1.79 −0.16 | 0.17 | 0.74 |

VASP's levels round the last filled one were these, in eV.

```
 spin component 1
 k-point     1 :       0.2300    0.3120    0.2920
  band No.  band energies     occupation
    344       0.3322      1.00000
    345       0.3922      1.00000
    346       0.4253      1.00000
    347       0.4759      1.00000
    348       0.6748      1.00000
    349       0.7270      1.00000
    350       2.5188      0.00000
    351       2.5655      0.00000
    352       2.6665      0.00000
    353       2.7549      0.00000
    354       3.7386      0.00000
    355       3.8232      0.00000
 spin component 2
 k-point     1 :       0.2300    0.3120    0.2920
  band No.  band energies     occupation
    343       0.3388      1.00000
    344       0.3822      1.00000
    345       0.4099      1.00000
    346       0.4649      1.00000
    347       0.6951      1.00000
    348       0.7252      1.00000
    349       1.8121      0.00000
    350       2.5579      0.00000
    351       2.7190      0.00000
    352       2.9130      0.00000
    353       2.9932      0.00000
    354       3.7512      0.00000
```

The mean potential at the atoms differs from the perfect cell's so that +0.086 eV is added to each, and the perfect cell's highest filled level, 0.239 eV, is taken away. The shares are from VASP's projections on the atoms.

| Spin | Band | Level (eV) | Filling | Atoms spanned | Largest shares |
|---|---|---|---|---|---|
| up | 344 | 0.18 | 1.00 | 6 | O17 35%, O70 17%, Ta92 9% |
| up | 345 | 0.24 | 1.00 | 9.6 | O17 28%, O38 9%, O48 6% |
| up | 346 | 0.27 | 1.00 | 11.7 | O48 23%, O27 12%, O17 6% |
| up | 347 | 0.32 | 1.00 | 11.8 | O27 24%, O48 8%, Se80 6% |
| up | 348 | 0.52 | 1.00 | 4 | O17 46%, O21 11%, O24 11% |
| up | 349 | 0.57 | 1.00 | 5.8 | O4 37%, Se81 12%, O26 11% |
| up | 350 | 2.37 | 0.00 | 2.2 | O69 49%, O73 46% |
| up | 351 | 2.41 | 0.00 | 2.3 | O69 50%, O73 43% |
| up | 352 | 2.51 | 0.00 | 2.3 | O31 50%, O35 43% |
| up | 353 | 2.60 | 0.00 | 2.2 | O31 51%, O35 43% |
| down | 343 | 0.19 | 1.00 | 6.4 | O17 35%, O70 11%, O38 8% |
| down | 344 | 0.23 | 1.00 | 11.2 | O17 25%, O70 9%, O27 7% |
| down | 345 | 0.26 | 1.00 | 16.6 | O48 13%, O17 11%, O27 10% |
| down | 346 | 0.31 | 1.00 | 8.9 | O27 24%, O48 20%, O34 6% |
| down | 347 | 0.54 | 1.00 | 4.3 | O17 44%, O21 11%, O24 10% |
| down | 348 | 0.57 | 1.00 | 5.9 | O4 37%, Se81 11%, O26 10% |
| down | 349 | 1.66 | 0.00 | 2.3 | O9 64%, Ta91 12%, O56 7% |
| down | 350 | 2.41 | 0.00 | 2.3 | O12 49%, O16 45% |
| down | 351 | 2.57 | 0.00 | 2.3 | O12 49%, O16 44% |

VASP's potentials at the atoms were these, in eV.

```
       1 -77.4086       2 -76.5470       3 -76.6742       4 -76.0883       5 -76.5800
       6 -78.2771       7 -77.8478       8 -77.5998       9 -76.7336      10 -76.9191
      11 -78.1117      12 -80.4990      13 -77.5190      14 -77.4655      15 -77.6053
      16 -80.4804      17 -75.3505      18 -77.3424      19 -76.9260      20 -77.9655
      21 -76.5947      22 -78.0073      23 -77.9165      24 -76.5254      25 -77.3457
      26 -76.9326      27 -76.4604      28 -77.0784      29 -77.3478      30 -77.5587
      31 -80.4845      32 -76.9825      33 -77.9004      34 -76.7980      35 -80.4283
      36 -77.1637      37 -76.7601      38 -76.7500      39 -77.6031      40 -76.7344
      41 -77.8196      42 -77.2196      43 -76.7988      44 -78.1237      45 -77.7349
      46 -77.5854      47 -77.1982      48 -75.5187      49 -78.3367      50 -80.2285
      51 -77.5433      52 -77.9131      53 -77.5300      54 -80.1515      55 -76.7949
      56 -77.4479      57 -77.1889      58 -78.0602      59 -76.8430      60 -78.0636
      61 -77.9332      62 -76.6314      63 -77.8773      64 -77.2263      65 -77.0275
      66 -77.2360      67 -77.4767      68 -77.9933      69 -80.6570      70 -76.5799
      71 -77.8267      72 -76.8926      73 -80.6108      74 -77.1312      75 -76.6228
      76 -76.9902      77 -63.9047      78 -64.4317      79 -64.4394      80 -63.0268
      81 -63.0087      82 -65.2864      83 -63.8676      84 -64.3458      85 -65.1474
      86 -63.1627      87 -63.8362      88 -65.3967      89 -47.5570      90 -47.8067
      91 -47.8954      92 -46.5134      93 -47.6065      94 -47.5488      95 -47.8717
      96 -47.7580      97 -47.9871      98 -48.2090      99 -47.7666     100 -47.5809
     101 -46.4711     102 -47.8607     103 -48.0238
```

The point-charge model gives +1.563 eV for the images. Beyond 4.87 Å the 66 far atoms' potentials differ from the model's by +0.121 V, with a scatter of 0.218 V. So E_corr = 1.563 − (−4)(0.121) = +2.046 eV.

E_defect − E_perfect = −1511.6029 − (−1582.2217) = 70.619 eV.

With the second sampling of k the same atoms gave this.

```
   1 F= -.15116442E+04 E0= -.15116442E+04  d E =-.935690E-41  mag=     1.0000
```

There the difference is −1511.6443 − (−1582.2639) = 70.620 eV. The error bar is √(0.001² + 0.872² + 0.012²), which is rounded to 0.87 eV.

Against the pure elements, with E_F = 0, E_f = 70.619 + (2.046) + (−48.415) + (−4)(0.288) = 23.10 ± 0.87 eV. It becomes 23.10 + (−11.07) = 12.03 eV when fixed by the rival phases.

##### Charge −5

VASP printed this energy after each step of the relaxation, in eV, and then these last iterations.

```
   1 F= -.15051387E+04 E0= -.15051387E+04  d E =-.843760E-04  mag=    -0.0000
   1 F= -.15076342E+04 E0= -.15076342E+04  d E =-.150763E+04  mag=    -0.0000
   2 F= -.15088953E+04 E0= -.15088953E+04  d E =-.150890E+04  mag=     0.0000
   3 F= -.15063862E+04 E0= -.15063862E+04  d E =-.150639E+04  mag=     0.0000
   4 F= -.15098334E+04 E0= -.15098334E+04  d E =-.150983E+04  mag=    -0.0000
   5 F= -.15078313E+04 E0= -.15078313E+04  d E =-.150783E+04  mag=    -0.0000
   6 F= -.15104862E+04 E0= -.15104862E+04  d E =-.151049E+04  mag=     0.0000
   7 F= -.15091895E+04 E0= -.15091895E+04  d E =-.150919E+04  mag=     0.0000
   8 F= -.15105372E+04 E0= -.15105372E+04  d E =-.151054E+04  mag=     0.0000
   9 F= -.15106649E+04 E0= -.15106649E+04  d E =-.151066E+04  mag=     0.0000
  10 F= -.15106329E+04 E0= -.15106329E+04  d E =-.151063E+04  mag=     0.0000
  11 F= -.15107221E+04 E0= -.15107221E+04  d E =-.151072E+04  mag=     0.0000
  12 F= -.15107889E+04 E0= -.15107889E+04  d E =-.151079E+04  mag=     0.0000
  13 F= -.15107691E+04 E0= -.15107691E+04  d E =-.151077E+04  mag=     0.0000
  14 F= -.15108115E+04 E0= -.15108115E+04  d E =-.151081E+04  mag=     0.0000
  15 F= -.15107882E+04 E0= -.15107882E+04  d E =-.151079E+04  mag=     0.0000
  16 F= -.15108230E+04 E0= -.15108230E+04  d E =-.151082E+04  mag=     0.0000
  17 F= -.15108134E+04 E0= -.15108134E+04  d E =-.151081E+04  mag=     0.0000
  18 F= -.15108283E+04 E0= -.15108283E+04  d E =-.151083E+04  mag=     0.0000
  19 F= -.15108180E+04 E0= -.15108180E+04  d E =-.151082E+04  mag=    -0.0000
  20 F= -.15108319E+04 E0= -.15108319E+04  d E =-.151083E+04  mag=    -0.0000
  21 F= -.15108082E+04 E0= -.15108082E+04  d E =-.151081E+04  mag=    -0.0000
  22 F= -.15108336E+04 E0= -.15108336E+04  d E =-.151083E+04  mag=    -0.0000
  23 F= -.15108323E+04 E0= -.15108323E+04  d E =-.151083E+04  mag=    -0.0000
  24 F= -.15108372E+04 E0= -.15108372E+04  d E =-.151084E+04  mag=    -0.0000
  25 F= -.15108323E+04 E0= -.15108323E+04  d E =-.151083E+04  mag=     0.0000
  26 F= -.15108398E+04 E0= -.15108398E+04  d E =-.151084E+04  mag=    -0.0000
  27 F= -.15108313E+04 E0= -.15108313E+04  d E =-.151083E+04  mag=     0.0000
  28 F= -.15108424E+04 E0= -.15108424E+04  d E =-.151084E+04  mag=     0.0000
  29 F= -.15108339E+04 E0= -.15108339E+04  d E =-.151083E+04  mag=     0.0000
  30 F= -.15108441E+04 E0= -.15108441E+04  d E =-.151084E+04  mag=     0.0000
  31 F= -.15108366E+04 E0= -.15108366E+04  d E =-.151084E+04  mag=     0.0000
  32 F= -.15108448E+04 E0= -.15108448E+04  d E =-.151084E+04  mag=     0.0000
  33 F= -.15108385E+04 E0= -.15108385E+04  d E =-.151084E+04  mag=     0.0000
   1 F= -.15108389E+04 E0= -.15108389E+04  d E =-.206824E-50  mag=     0.0000

       N       E                     dE             d eps       ncg     rms          rms(c)
DAV:   1    -0.151083887174E+04   -0.15108E+04   -0.86309E-06   784   0.476E-03    0.198E-03
DAV:   2    -0.151083887191E+04   -0.16941E-06   -0.18116E-06   752   0.201E-03    0.206E-03
DAV:   3    -0.151083887209E+04   -0.17770E-06   -0.67046E-07   752   0.115E-03
   1 F= -.15108389E+04 E0= -.15108389E+04  d E =-.206824E-50  mag=     0.0000

  free  energy   TOTEN  =     -1510.83887209 eV
  energy  without entropy=    -1510.83887209  energy(sigma->0) =    -1510.83887209
```

At this charge every ion could keep its nominal one. It started from the perfect crystal's positions, slightly shaken. In 35 steps F fell by 5.70 eV, E0 ended at −1510.8389 eV, and the largest force ended at 0.182 eV/Å. The cell's moment is 0.00 μB, against 0.00 without the defect. The relaxation and the second sampling of k took 167 min of wall time on 16 CPU cores.

Its atoms are O 1 to 76, Se 77 to 88 and Ta 89 to 103. These are the relaxed atoms nearest to the defect, and any others that moved far, with the moments that VASP found in their spheres.

| Atom | From the defect (Å) | Offset x, y, z (Å) | Moved (Å) | Moment (μB) |
|---|---|---|---|---|
| O9 | 2.11 | 0.90 −1.01 −1.62 | 0.35 | 0.01 |
| O3 | 2.12 | −0.77 1.42 1.38 | 0.09 | −0.01 |
| O17 | 2.23 | −1.30 −1.65 0.76 | 0.48 | 0.02 |
| O48 | 2.25 | 1.77 −0.05 1.39 | 0.33 | 0.01 |
| O4 | 2.26 | −1.74 0.55 −1.33 | 0.28 | 0.00 |
| O27 | 2.53 | 1.59 1.83 −0.73 | 0.77 | 0.00 |
| Se80 | 3.21 | 0.63 2.53 −1.87 | 0.38 | 0.00 |
| O50 | 3.22 | 2.21 −2.34 0.12 | 0.22 | 0.89 |
| Ta92 | 3.47 | −1.71 −1.77 2.44 | 0.20 | 0.00 |
| O38 | 3.49 | −0.23 −0.91 3.36 | 0.15 | 0.00 |
| Ta91 | 3.52 | 0.26 −2.13 −2.79 | 0.19 | 0.00 |
| O15 | 3.56 | −1.56 −2.50 −1.99 | 0.07 | 0.00 |
| Se81 | 3.64 | −3.28 1.01 −1.20 | 0.13 | 0.00 |
| Se79 | 3.70 | −1.17 2.32 2.64 | 0.10 | 0.00 |
| O34 | 4.82 | 1.56 3.96 −2.25 | 0.32 | 0.00 |

VASP's levels round the last filled one were these, in eV.

```
 spin component 1
 k-point     1 :       0.2300    0.3120    0.2920
  band No.  band energies     occupation
    344       0.3279      1.00000
    345       0.3775      1.00000
    346       0.3998      1.00000
    347       0.4872      1.00000
    348       0.6287      1.00000
    349       0.6443      1.00000
    350       2.4128      0.00000
    351       2.4542      0.00000
    352       2.6264      0.00000
    353       2.7483      0.00000
    354       3.7569      0.00000
    355       3.8082      0.00000
 spin component 2
 k-point     1 :       0.2300    0.3120    0.2920
  band No.  band energies     occupation
    344       0.3277      1.00000
    345       0.3398      1.00000
    346       0.3650      1.00000
    347       0.4927      1.00000
    348       0.6210      1.00000
    349       0.6571      1.00000
    350       2.4945      0.00000
    351       2.6514      0.00000
    352       2.9188      0.00000
    353       3.0070      0.00000
    354       3.7517      0.00000
    355       3.8117      0.00000
```

The mean potential at the atoms differs from the perfect cell's so that +0.057 eV is added to each, and the perfect cell's highest filled level, 0.239 eV, is taken away. The shares are from VASP's projections on the atoms.

| Spin | Band | Level (eV) | Filling | Atoms spanned | Largest shares |
|---|---|---|---|---|---|
| up | 344 | 0.15 | 1.00 | 12.9 | O17 21%, O70 10%, O27 7% |
| up | 345 | 0.20 | 1.00 | 8.8 | O17 27%, O9 15%, O38 8% |
| up | 346 | 0.22 | 1.00 | 20 | O27 12%, O17 9%, O9 8% |
| up | 347 | 0.31 | 1.00 | 5.1 | O48 40%, O2 14%, O27 9% |
| up | 348 | 0.45 | 1.00 | 7.5 | O4 32%, Se81 10%, O26 10% |
| up | 349 | 0.46 | 1.00 | 5.1 | O17 40%, O4 11%, O21 11% |
| up | 350 | 2.23 | 0.00 | 2.2 | O69 49%, O73 46% |
| up | 351 | 2.27 | 0.00 | 2.3 | O69 51%, O73 43% |
| up | 352 | 2.44 | 0.00 | 2.3 | O31 50%, O35 44% |
| up | 353 | 2.57 | 0.00 | 2.2 | O31 52%, O35 44% |
| down | 344 | 0.15 | 1.00 | 16.2 | O17 16%, O27 11%, O9 8% |
| down | 345 | 0.16 | 1.00 | 7.3 | O17 29%, O9 19%, Ta92 7% |
| down | 346 | 0.18 | 1.00 | 15.2 | O17 18%, O27 9%, O4 8% |
| down | 347 | 0.31 | 1.00 | 4.8 | O48 42%, O2 14%, O27 8% |
| down | 348 | 0.44 | 1.00 | 6.3 | O4 36%, Se81 11%, O26 10% |
| down | 349 | 0.48 | 1.00 | 4.2 | O17 45%, O21 12%, O24 10% |
| down | 350 | 2.31 | 0.00 | 2.3 | O12 49%, O16 45% |
| down | 351 | 2.47 | 0.00 | 2.3 | O12 49%, O16 45% |

VASP's potentials at the atoms were these, in eV.

```
       1 -77.3880       2 -76.3156       3 -76.6218       4 -76.1865       5 -76.4963
       6 -78.3060       7 -77.7394       8 -77.5143       9 -75.5904      10 -76.9784
      11 -78.1190      12 -80.5614      13 -77.2764      14 -77.1966      15 -77.4145
      16 -80.5548      17 -75.3716      18 -77.3452      19 -76.1507      20 -77.9634
      21 -76.5717      22 -78.0009      23 -77.9434      24 -76.5856      25 -77.3861
      26 -77.0234      27 -76.6025      28 -77.0936      29 -77.3723      30 -77.5393
      31 -80.5178      32 -77.0601      33 -77.9680      34 -76.8877      35 -80.4605
      36 -77.0454      37 -76.8563      38 -76.8021      39 -77.6464      40 -76.7251
      41 -77.8586      42 -77.2408      43 -76.8241      44 -77.8930      45 -77.6924
      46 -77.5134      47 -77.2787      48 -75.4954      49 -78.3788      50 -80.2163
      51 -77.5316      52 -77.9320      53 -77.5449      54 -80.1218      55 -76.9024
      56 -77.0585      57 -77.2846      58 -78.0919      59 -76.8063      60 -78.1120
      61 -77.8245      62 -76.6153      63 -77.9975      64 -77.2866      65 -77.0996
      66 -77.2403      67 -77.3339      68 -78.0247      69 -80.7663      70 -76.6697
      71 -77.8424      72 -76.9404      73 -80.7196      74 -77.1715      75 -76.6745
      76 -77.0560      77 -63.7523      78 -64.4115      79 -64.3727      80 -63.1394
      81 -63.1270      82 -65.3135      83 -63.8732      84 -64.2553      85 -65.1913
      86 -63.2479      87 -63.9240      88 -65.4613      89 -47.1179      90 -47.7839
      91 -46.9685      92 -46.5269      93 -47.6576      94 -47.6007      95 -47.9274
      96 -47.8138      97 -47.7681      98 -48.2368      99 -47.8490     100 -47.6307
     101 -46.4672     102 -47.9109     103 -47.9127
```

The point-charge model gives +2.443 eV for the images. Beyond 4.87 Å the 65 far atoms' potentials differ from the model's by +0.081 V, with a scatter of 0.231 V. So E_corr = 2.443 − (−5)(0.081) = +2.848 eV.

E_defect − E_perfect = −1510.8389 − (−1582.2217) = 71.383 eV.

With the second sampling of k the same atoms gave this.

```
   1 F= -.15108810E+04 E0= -.15108810E+04  d E =-.342627E-22  mag=     0.0000
```

There the difference is −1510.8810 − (−1582.2639) = 71.383 eV. The error bar is √(0.000² + 1.153² + 0.012²), which is rounded to 1.16 eV.

Against the pure elements, with E_F = 0, E_f = 71.383 + (2.848) + (−48.415) + (−5)(0.288) = 24.38 ± 1.16 eV. It becomes 24.38 + (−11.07) = 13.31 eV when fixed by the rival phases.

##### Its transition levels

Its lowest states cross where E_F = (21.49 − (20.91))/1 = 0.58 eV, from −2 to −3 and E_F = (24.38 − (21.49))/2 = 1.44 eV, from −3 to −5.

#### The Ta interstitial, from void 7

##### Charge +5

VASP printed this energy after each step of the relaxation, in eV, and then these last iterations.

```
   1 F= -.16367050E+04 E0= -.16367018E+04  d E =-.637119E-02  mag=    -3.9992
   1 F= -.16379710E+04 E0= -.16379700E+04  d E =-.163797E+04  mag=    -4.0005
   2 F= -.16396315E+04 E0= -.16396313E+04  d E =-.163963E+04  mag=    -0.7829
   1 F= -.16401411E+04 E0= -.16401405E+04  d E =-.125825E-02  mag=    -4.0026
   1 F= -.16408919E+04 E0= -.16408904E+04  d E =-.284001E-02  mag=    -2.0972
   1 F= -.16422055E+04 E0= -.16422055E+04  d E =-.222881E-08  mag=    -3.9999
   1 F= -.16424563E+04 E0= -.16424563E+04  d E =-.453926E-35  mag=    -3.9998
   1 F= -.16419268E+04 E0= -.16419268E+04  d E =-.297679E-12  mag=    -3.9975
   1 F= -.16432397E+04 E0= -.16432397E+04  d E =-.304543E-19  mag=    -4.0002
   1 F= -.16433099E+04 E0= -.16433099E+04  d E =-.665273E-12  mag=    -4.0008
   1 F= -.16432465E+04 E0= -.16432465E+04  d E =-.118087E-21  mag=    -3.9993
   1 F= -.16435400E+04 E0= -.16435400E+04  d E =-.339089E-22  mag=    -4.0000
   1 F= -.16435790E+04 E0= -.16435790E+04  d E =-.832225E-15  mag=    -4.0002
   1 F= -.16436338E+04 E0= -.16436338E+04  d E =-.175861E-13  mag=    -3.9998
   1 F= -.16434985E+04 E0= -.16434985E+04  d E =-.259735E-22  mag=    -4.0002
   1 F= -.16437074E+04 E0= -.16437074E+04  d E =-.803736E-21  mag=    -4.0000
   1 F= -.16436815E+04 E0= -.16436815E+04  d E =-.233687E-10  mag=    -3.9985
   1 F= -.16437510E+04 E0= -.16437510E+04  d E =-.144687E-15  mag=    -4.0000
   1 F= -.16437884E+04 E0= -.16437884E+04  d E =-.111577E-17  mag=    -4.0002
   1 F= -.16437691E+04 E0= -.16437691E+04  d E =-.169777E-05  mag=    -3.9998
   1 F= -.16438125E+04 E0= -.16438125E+04  d E =-.599553E-11  mag=    -4.0000
   1 F= -.16437758E+04 E0= -.16437758E+04  d E =-.821271E-15  mag=    -4.0000
   1 F= -.16438389E+04 E0= -.16438389E+04  d E =-.268812E-13  mag=    -4.0000
   1 F= -.16438546E+04 E0= -.16438546E+04  d E =-.619545E-11  mag=    -4.0000
   1 F= -.16438472E+04 E0= -.16438472E+04  d E =-.645096E-11  mag=    -4.0000
   1 F= -.16438672E+04 E0= -.16438672E+04  d E =-.632179E-11  mag=    -3.9999
   1 F= -.16438487E+04 E0= -.16438487E+04  d E =-.486571E-13  mag=    -4.0000
   1 F= -.16438768E+04 E0= -.16438768E+04  d E =-.511607E-12  mag=    -4.0000
   1 F= -.16438523E+04 E0= -.16438523E+04  d E =-.468503E-12  mag=    -4.0000
   1 F= -.16438825E+04 E0= -.16438825E+04  d E =-.463252E-11  mag=    -4.0000
   1 F= -.16438805E+04 E0= -.16438805E+04  d E =-.279647E-11  mag=    -4.0000
   1 F= -.16438853E+04 E0= -.16438853E+04  d E =-.606789E-12  mag=    -4.0000
   1 F= -.16438821E+04 E0= -.16438821E+04  d E =-.521220E-11  mag=    -4.0000
   1 F= -.16438874E+04 E0= -.16438874E+04  d E =-.787065E-12  mag=    -4.0000
   1 F= -.16438811E+04 E0= -.16438811E+04  d E =-.278336E-11  mag=    -4.0000
   1 F= -.16438879E+04 E0= -.16438879E+04  d E =-.307196E-11  mag=    -4.0000
   1 F= -.16438814E+04 E0= -.16438814E+04  d E =-.281573E-13  mag=    -4.0000

       N       E                     dE             d eps       ncg     rms          rms(c)
...
DAV:   7    -0.164388887612E+04    0.27143E-02   -0.13406E-02  1552   0.260E-01    0.430E-01
DAV:   8    -0.164388299051E+04    0.58856E-02   -0.17073E-02  1776   0.386E-01    0.190E-01
DAV:   9    -0.164388202916E+04    0.96135E-03   -0.48971E-03  1704   0.159E-01    0.146E-01
DAV:  10    -0.164388180258E+04    0.22658E-03   -0.41397E-03  1576   0.145E-01    0.896E-02
DAV:  11    -0.164388136684E+04    0.43574E-03   -0.13250E-03  1360   0.122E-01    0.651E-02
DAV:  12    -0.164388137306E+04   -0.62241E-05   -0.10282E-03  1192   0.796E-02
   1 F= -.16438814E+04 E0= -.16438814E+04  d E =-.281573E-13  mag=    -4.0000

  free  energy   TOTEN  =     -1643.88137306 eV
  energy  without entropy=    -1643.88137306  energy(sigma->0) =    -1643.88137306
```

At this charge every ion could keep its nominal one. It started from PET-MAD's structure, slightly shaken. In 37 steps F fell by 7.18 eV, E0 ended at −1643.8814 eV, and the largest force ended at 0.195 eV/Å. The cell's moment is −4.00 μB, against 0.00 without the defect. The relaxation and the second sampling of k took 264 min of wall time on 16 CPU cores.

Its atoms are O 1 to 76, Se 77 to 88 and Ta 89 to 105. These are the relaxed atoms nearest to the defect, and any others that moved far, with the moments that VASP found in their spheres.

| Atom | From the defect (Å) | Offset x, y, z (Å) | Moved (Å) | Moment (μB) |
|---|---|---|---|---|
| Ta105 (the defect's) | 0.00 | 0.00 0.00 0.00 |  | 0.00 |
| O30 | 1.84 | −0.05 −1.62 −0.87 | 0.30 | 0.03 |
| O13 | 2.01 | 1.43 1.33 −0.50 | 0.48 | 0.00 |
| O23 | 2.04 | −1.14 −0.55 1.59 | 0.54 | 0.00 |
| O28 | 2.08 | 1.26 −1.21 1.13 | 0.66 | 0.01 |
| O14 | 2.11 | −0.26 0.63 −2.00 | 0.65 | 0.09 |
| O6 | 2.26 | −1.65 1.48 0.42 | 0.64 | 0.00 |
| O8 | 2.29 | 0.77 1.21 1.79 | 0.99 | 0.00 |
| Se77 | 3.01 | 1.43 2.51 0.86 | 0.59 | −0.01 |
| Se78 | 3.11 | −2.63 0.46 1.60 | 0.28 | 0.00 |
| Ta96 | 3.15 | 0.79 −0.69 2.97 | 0.20 | 0.00 |
| O1 | 3.20 | −2.31 −0.87 −2.04 | 0.27 | 0.17 |
| Ta95 | 3.28 | 1.12 −3.08 −0.21 | 0.09 | 0.00 |
| Se79 | 3.32 | −1.12 −0.36 −3.10 | 1.07 | 0.12 |
| O72 | 3.64 | −0.42 −3.47 1.01 | 0.34 | −0.01 |
| O15 | 4.16 | 3.03 2.57 1.24 | 0.84 | 0.00 |
| O53 | 4.77 | −3.97 2.44 1.04 | 0.91 | 0.00 |
| O31 | 5.12 | 3.33 −2.85 2.65 | 0.36 | −0.72 |
| O36 | 5.56 | 3.18 1.83 −4.18 | 0.32 | 0.00 |
| Ta91 | 5.72 | 4.60 3.40 −0.06 | 0.33 | 0.00 |
| O44 | 5.92 | 5.54 1.92 0.84 | 0.50 | 0.01 |
| Se83 | 6.10 | −5.65 2.16 0.77 | 0.30 | 0.00 |
| O46 | 6.27 | −5.80 1.14 2.10 | 0.44 | 0.00 |
| O22 | 6.44 | 3.13 4.45 −3.45 | 0.31 | 0.00 |

On the way, 2 of the magnetic ions' moments turned over, so this energy also has that change of spin order in it.

VASP's levels round the last filled one were these, in eV.

```
 spin component 1
 k-point     1 :       0.2300    0.3120    0.2920
  band No.  band energies     occupation
    348       0.2145      1.00000
    349       0.2274      1.00000
    350       0.2971      1.00000
    351       0.3662      1.00000
    352       0.4886      1.00000
    353       0.5697      1.00000
    354       0.8402      0.00000
    355       2.6064      0.00000
    356       2.8004      0.00000
    357       2.9825      0.00000
    358       3.2669      0.00000
    359       3.5145      0.00000
 spin component 2
 k-point     1 :       0.2300    0.3120    0.2920
  band No.  band energies     occupation
    352       0.2452      1.00000
    353       0.2791      1.00000
    354       0.3054      1.00000
    355       0.3675      1.00000
    356       0.5466      1.00000
    357       0.6329      1.00000
    358       1.1141      0.00000
    359       3.4486      0.00000
    360       3.5580      0.00000
    361       3.8732      0.00000
    362       3.9635      0.00000
    363       4.1182      0.00000
```

The mean potential at the atoms differs from the perfect cell's so that −0.073 eV is added to each, and the perfect cell's highest filled level, 0.239 eV, is taken away. The shares are from VASP's projections on the atoms.

| Spin | Band | Level (eV) | Filling | Atoms spanned | Largest shares |
|---|---|---|---|---|---|
| up | 352 | 0.18 | 1.00 | 4.8 | O50 32%, O54 31%, O64 5% |
| up | 353 | 0.26 | 1.00 | 3.6 | O50 38%, O54 36%, O62 3% |
| up | 354 | 0.53 | 0.00 | 7.1 | O32 25%, Se80 18%, O27 15% |
| up | 355 | 2.29 | 0.00 | 2.4 | O35 46%, O31 45% |
| up | 356 | 2.49 | 0.00 | 2.4 | O35 47%, O31 45% |
| down | 356 | 0.23 | 1.00 | 3.2 | O69 39%, O73 39%, O66 3% |
| down | 357 | 0.32 | 1.00 | 3.1 | O69 40%, O73 40%, O70 3% |
| down | 358 | 0.80 | 0.00 | 7.5 | O3 21%, Se79 20%, O1 18% |

VASP's potentials at the atoms were these, in eV.

```
       1 -77.6126       2 -76.3524       3 -77.5405       4 -77.3316       5 -76.4104
       6 -78.1560       7 -77.5209       8 -77.7657       9 -76.8122      10 -76.7536
      11 -77.6134      12 -79.9319      13 -78.3173      14 -77.6247      15 -77.7336
      16 -79.9052      17 -76.6813      18 -76.9656      19 -76.8672      20 -77.5310
      21 -76.4083      22 -77.3035      23 -77.8965      24 -76.2658      25 -77.4497
      26 -77.3503      27 -77.5239      28 -77.1987      29 -77.2869      30 -77.0930
      31 -80.6514      32 -77.7053      33 -77.6148      34 -77.4069      35 -80.4820
      36 -76.7266      37 -76.9882      38 -76.9912      39 -77.2482      40 -76.2396
      41 -77.0180      42 -77.1529      43 -76.2970      44 -77.5051      45 -77.1742
      46 -77.1668      47 -76.6889      48 -76.7929      49 -78.1152      50 -79.6967
      51 -77.1342      52 -77.1530      53 -77.3005      54 -79.6338      55 -76.5892
      56 -77.1365      57 -76.7184      58 -77.7139      59 -76.2992      60 -78.1296
      61 -77.2323      62 -76.2673      63 -77.4324      64 -76.9100      65 -76.9096
      66 -76.7895      67 -76.7768      68 -77.3591      69 -79.4782      70 -76.9216
      71 -77.4304      72 -76.8908      73 -79.4464      74 -76.9434      75 -76.6526
      76 -76.7083      77 -64.0679      78 -63.9666      79 -63.8681      80 -63.7564
      81 -63.5930      82 -64.6483      83 -63.3884      84 -63.5426      85 -64.3855
      86 -63.1097      87 -63.4190      88 -65.0536      89 -47.1759      90 -47.7136
      91 -47.7706      92 -47.4657      93 -47.3918      94 -47.3378      95 -47.4694
      96 -47.8454      97 -47.4606      98 -47.4537      99 -47.7941     100 -47.4302
     101 -47.2133     102 -47.4003     103 -47.6084     104 -47.4365     105 -48.3706
```

The point-charge model gives +2.443 eV for the images. Beyond 4.87 Å the 69 far atoms' potentials differ from the model's by +0.036 V, with a scatter of 0.246 V. So E_corr = 2.443 − (+5)(0.036) = +2.264 eV.

E_defect − E_perfect = −1643.8814 − (−1582.2217) = −61.660 eV.

With the second sampling of k the same atoms gave this.

```
   1 F= -.16438994E+04 E0= -.16438994E+04  d E =-.352992E-14  mag=    -4.0000
```

There the difference is −1643.8994 − (−1582.2639) = −61.636 eV. The error bar is √(0.024² + 1.232² + 0.013²), which is rounded to 1.23 eV.

Against the pure elements, with E_F = 0, E_f = −61.660 + (2.264) − (−48.415) + (+5)(0.288) = −9.54 ± 1.23 eV. It becomes −9.54 − (−11.07) = 1.53 eV when fixed by the rival phases.

##### Charge +4

VASP printed this energy after each step of the relaxation, in eV, and then these last iterations.

```
   1 F= -.16354618E+04 E0= -.16354595E+04  d E =-.474177E-02  mag=    -1.0000
   1 F= -.16356468E+04 E0= -.16356442E+04  d E =-.163565E+04  mag=    -1.0001
   2 F= -.16372615E+04 E0= -.16372585E+04  d E =-.163726E+04  mag=     0.0414
   3 F= -.16387623E+04 E0= -.16387573E+04  d E =-.163876E+04  mag=    -0.3712
   4 F= -.16393144E+04 E0= -.16393090E+04  d E =-.163931E+04  mag=     0.1262
   5 F= -.16409415E+04 E0= -.16409415E+04  d E =-.164094E+04  mag=    -0.2529
   1 F= -.16398973E+04 E0= -.16398954E+04  d E =-.390582E-02  mag=     0.8425
   1 F= -.16411884E+04 E0= -.16411881E+04  d E =-.628140E-03  mag=     0.8092
   1 F= -.16420599E+04 E0= -.16420599E+04  d E =-.185372E-44  mag=     0.9998
   1 F= -.16419398E+04 E0= -.16419398E+04  d E =-.194780E-43  mag=     1.0000
   1 F= -.16424710E+04 E0= -.16424710E+04  d E =-.851064E-35  mag=     1.0000
   1 F= -.16427657E+04 E0= -.16427657E+04  d E =-.134118E-41  mag=     1.0000
   1 F= -.16423818E+04 E0= -.16423818E+04  d E =-.234312E-15  mag=     0.9996
   1 F= -.16429089E+04 E0= -.16429089E+04  d E =-.684583E-49  mag=     1.0000
   1 F= -.16428661E+04 E0= -.16428661E+04  d E =-.153102E-12  mag=     1.0000
   1 F= -.16429962E+04 E0= -.16429962E+04  d E =-.242166E-13  mag=     1.0000
   1 F= -.16430604E+04 E0= -.16430604E+04  d E =-.562188E-50  mag=     1.0000
   1 F= -.16430202E+04 E0= -.16430202E+04  d E =-.114295E-52  mag=     1.0000
   1 F= -.16430904E+04 E0= -.16430904E+04  d E =-.230998E-11  mag=     1.0000
   1 F= -.16431126E+04 E0= -.16431126E+04  d E =-.733457E-52  mag=     1.0000
   1 F= -.16431183E+04 E0= -.16431183E+04  d E =-.516554E-48  mag=     1.0000
   1 F= -.16431430E+04 E0= -.16431430E+04  d E =-.762029E-14  mag=     1.0000
   1 F= -.16431382E+04 E0= -.16431382E+04  d E =-.325495E-38  mag=     1.0000
   1 F= -.16431673E+04 E0= -.16431673E+04  d E =-.351754E-12  mag=     1.0000
   1 F= -.16431480E+04 E0= -.16431480E+04  d E =-.159239E-41  mag=     1.0000
   1 F= -.16431828E+04 E0= -.16431828E+04  d E =-.131557E-42  mag=     1.0000
   1 F= -.16431580E+04 E0= -.16431580E+04  d E =-.530686E-39  mag=     1.0000
   1 F= -.16431999E+04 E0= -.16431999E+04  d E =-.145290E-38  mag=     1.0000
   1 F= -.16432031E+04 E0= -.16432031E+04  d E =-.568857E-11  mag=     1.0000
   1 F= -.16432078E+04 E0= -.16432078E+04  d E =-.152246E-34  mag=     1.0000
   1 F= -.16432065E+04 E0= -.16432065E+04  d E =-.567088E-11  mag=     1.0000
   1 F= -.16432140E+04 E0= -.16432140E+04  d E =-.185474E-39  mag=     1.0000
   1 F= -.16432122E+04 E0= -.16432122E+04  d E =-.137175E-38  mag=     1.0000
   1 F= -.16432167E+04 E0= -.16432167E+04  d E =-.129942E-39  mag=     1.0000
   1 F= -.16432133E+04 E0= -.16432133E+04  d E =-.517717E-45  mag=     1.0000
   1 F= -.16432199E+04 E0= -.16432199E+04  d E =-.139625E-44  mag=     1.0000
   1 F= -.16432061E+04 E0= -.16432061E+04  d E =-.597749E-42  mag=     1.0000
   1 F= -.16432203E+04 E0= -.16432203E+04  d E =-.211657E-38  mag=     1.0000
   1 F= -.16432061E+04 E0= -.16432061E+04  d E =-.294186E-12  mag=     1.0000
   1 F= -.16432218E+04 E0= -.16432218E+04  d E =-.222611E-41  mag=     1.0000
   1 F= -.16432108E+04 E0= -.16432108E+04  d E =-.119103E-37  mag=     1.0000

       N       E                     dE             d eps       ncg     rms          rms(c)
...
DAV:   6    -0.164321682537E+04    0.11942E-01   -0.14528E-01  1616   0.773E-01    0.466E-01
DAV:   7    -0.164321659587E+04    0.22950E-03   -0.21352E-02  1528   0.311E-01    0.432E-01
DAV:   8    -0.164321454655E+04    0.20493E-02   -0.18744E-02  1928   0.339E-01    0.366E-01
DAV:   9    -0.164321167836E+04    0.28682E-02   -0.49641E-03  1680   0.200E-01    0.191E-01
DAV:  10    -0.164321084524E+04    0.83312E-03   -0.45271E-03  1736   0.160E-01    0.861E-02
DAV:  11    -0.164321083217E+04    0.13070E-04   -0.16235E-03  1392   0.951E-02
   1 F= -.16432108E+04 E0= -.16432108E+04  d E =-.119103E-37  mag=     1.0000

  free  energy   TOTEN  =     -1643.21083217 eV
  energy  without entropy=    -1643.21083217  energy(sigma->0) =    -1643.21083217
```

It has 1 electron more than the nominal charges would give. It started from PET-MAD's structure, with the bonds round one or two ions bent to hold the extra charge, slightly shaken. In 41 steps F fell by 7.75 eV, E0 ended at −1643.2108 eV, and the largest force ended at 0.291 eV/Å. The cell's moment is 1.00 μB, against 0.00 without the defect. The relaxation and the second sampling of k took 223 min of wall time on 16 CPU cores.

Its atoms are O 1 to 76, Se 77 to 88 and Ta 89 to 105. These are the relaxed atoms nearest to the defect, and any others that moved far, with the moments that VASP found in their spheres.

| Atom | From the defect (Å) | Offset x, y, z (Å) | Moved (Å) | Moment (μB) |
|---|---|---|---|---|
| Ta105 (the defect's) | 0.00 | 0.00 0.00 0.00 |  | 0.00 |
| O30 | 1.83 | −0.05 −1.61 −0.86 | 0.31 | 0.03 |
| O13 | 2.02 | 1.44 1.32 −0.50 | 0.46 | 0.02 |
| O23 | 2.04 | −1.14 −0.55 1.60 | 0.56 | 0.00 |
| O28 | 2.09 | 1.26 −1.21 1.15 | 0.65 | 0.01 |
| O14 | 2.10 | −0.28 0.64 −1.98 | 0.66 | 0.09 |
| O6 | 2.27 | −1.65 1.50 0.44 | 0.64 | 0.00 |
| O8 | 2.30 | 0.76 1.22 1.79 | 1.01 | 0.00 |
| Se77 | 3.02 | 1.43 2.51 0.86 | 0.58 | 0.01 |
| Se78 | 3.11 | −2.62 0.48 1.61 | 0.28 | 0.00 |
| Ta96 | 3.16 | 0.79 −0.68 2.98 | 0.20 | 0.00 |
| O1 | 3.17 | −2.31 −0.85 −2.00 | 0.27 | 0.15 |
| Ta95 | 3.28 | 1.12 −3.08 −0.19 | 0.10 | 0.00 |
| Se79 | 3.31 | −1.13 −0.36 −3.09 | 1.08 | 0.12 |
| O72 | 3.63 | −0.44 −3.46 1.01 | 0.30 | 0.00 |
| Ta89 | 3.81 | 2.37 1.60 −2.52 | 0.31 | 0.00 |
| O5 | 4.13 | 0.95 2.87 −2.81 | 0.32 | −0.01 |
| O15 | 4.16 | 3.03 2.57 1.24 | 0.83 | 0.01 |
| O53 | 4.78 | −3.97 2.45 1.05 | 0.89 | 0.00 |
| O31 | 5.12 | 3.30 −2.84 2.70 | 0.34 | −0.73 |
| O36 | 5.57 | 3.20 1.83 −4.18 | 0.33 | 0.00 |
| Ta91 | 5.73 | 4.60 3.42 −0.06 | 0.32 | 0.00 |
| O44 | 5.92 | 5.54 1.91 0.84 | 0.48 | 0.01 |
| Se83 | 6.12 | −5.66 2.18 0.80 | 0.30 | 0.00 |

VASP's levels round the last filled one were these, in eV.

```
 spin component 1
 k-point     1 :       0.2300    0.3120    0.2920
  band No.  band energies     occupation
    351       0.2996      1.00000
    352       0.3366      1.00000
    353       0.4642      1.00000
    354       0.4861      1.00000
    355       0.5882      1.00000
    356       0.6741      1.00000
    357       2.5261      0.00000
    358       2.6952      0.00000
    359       3.5026      0.00000
    360       3.6684      0.00000
    361       3.8205      0.00000
    362       3.9383      0.00000
 spin component 2
 k-point     1 :       0.2300    0.3120    0.2920
  band No.  band energies     occupation
    350       0.2730      1.00000
    351       0.3194      1.00000
    352       0.4058      1.00000
    353       0.5295      1.00000
    354       0.5529      1.00000
    355       0.6665      1.00000
    356       1.1322      0.00000
    357       2.9035      0.00000
    358       3.1965      0.00000
    359       3.5643      0.00000
    360       3.6791      0.00000
    361       3.8373      0.00000
```

The mean potential at the atoms differs from the perfect cell's so that −0.108 eV is added to each, and the perfect cell's highest filled level, 0.239 eV, is taken away. The shares are from VASP's projections on the atoms.

| Spin | Band | Level (eV) | Filling | Atoms spanned | Largest shares |
|---|---|---|---|---|---|
| up | 353 | 0.12 | 1.00 | 20.7 | O32 10%, O70 8%, O72 8% |
| up | 354 | 0.14 | 1.00 | 19.5 | O70 10%, O50 9%, O54 9% |
| up | 355 | 0.24 | 1.00 | 5 | O50 31%, O54 31%, O32 3% |
| up | 356 | 0.33 | 1.00 | 5 | O50 32%, O54 29%, O32 6% |
| up | 357 | 2.18 | 0.00 | 2.5 | O35 45%, O31 45% |
| up | 358 | 2.35 | 0.00 | 2.4 | O35 47%, O31 45% |
| down | 353 | 0.18 | 1.00 | 13.1 | O32 15%, O69 14%, O73 13% |
| down | 354 | 0.21 | 1.00 | 6.5 | O69 27%, O73 27%, O32 6% |
| down | 355 | 0.32 | 1.00 | 4.7 | O73 33%, O69 31%, O70 5% |
| down | 356 | 0.79 | 0.00 | 7.6 | O3 21%, Se79 20%, O1 17% |
| down | 357 | 2.56 | 0.00 | 3 | O12 46%, O16 33%, Se77 7% |

VASP's potentials at the atoms were these, in eV.

```
       1 -77.6156       2 -76.3198       3 -77.5293       4 -77.1842       5 -76.4604
       6 -78.2454       7 -77.6436       8 -77.8141       9 -76.8408      10 -76.6495
      11 -77.6982      12 -79.9996      13 -78.3269      14 -77.6136      15 -77.7857
      16 -79.9661      17 -76.4913      18 -77.0314      19 -76.9255      20 -77.6333
      21 -76.4268      22 -77.3848      23 -77.9860      24 -76.2279      25 -77.3810
      26 -77.2888      27 -76.8573      28 -77.2381      29 -77.3227      30 -77.1318
      31 -80.6855      32 -76.6710      33 -77.6508      34 -76.8024      35 -80.5011
      36 -76.8403      37 -76.6835      38 -76.9681      39 -77.1991      40 -76.2396
      41 -76.9994      42 -77.0547      43 -76.3169      44 -77.5416      45 -77.2176
      46 -77.2640      47 -76.6658      48 -76.7026      49 -78.1798      50 -79.5246
      51 -77.1959      52 -77.1469      53 -77.3813      54 -79.4682      55 -76.4059
      56 -77.1859      57 -76.7432      58 -77.7672      59 -76.3265      60 -78.2014
      61 -77.2954      62 -76.2866      63 -77.2490      64 -76.8550      65 -76.7734
      66 -76.7252      67 -76.8802      68 -77.2935      69 -79.5007      70 -76.7916
      71 -77.3824      72 -76.7919      73 -79.4613      74 -77.0257      75 -76.5613
      76 -76.5445      77 -64.1270      78 -64.0835      79 -63.9039      80 -62.9653
      81 -63.5217      82 -64.7142      83 -63.4843      84 -63.6034      85 -64.3652
      86 -63.0020      87 -63.3112      88 -65.1229      89 -47.2288      90 -47.7619
      91 -47.8206      92 -47.4103      93 -47.3483      94 -47.2063      95 -47.4538
      96 -47.9155      97 -47.4892      98 -47.4931      99 -47.8439     100 -47.3617
     101 -47.1893     102 -47.3926     103 -47.4574     104 -47.4600     105 -48.4059
```

The point-charge model gives +1.563 eV for the images. Beyond 4.87 Å the 69 far atoms' potentials differ from the model's by −0.066 V, with a scatter of 0.224 V. So E_corr = 1.563 − (+4)(−0.066) = +1.826 eV.

E_defect − E_perfect = −1643.2108 − (−1582.2217) = −60.989 eV.

With the second sampling of k the same atoms gave this.

```
   1 F= -.16432272E+04 E0= -.16432272E+04  d E =-.186134E-50  mag=     1.0000
```

There the difference is −1643.2272 − (−1582.2639) = −60.963 eV. The error bar is √(0.026² + 0.895² + 0.017²), which is rounded to 0.90 eV.

Against the pure elements, with E_F = 0, E_f = −60.989 + (1.826) − (−48.415) + (+4)(0.288) = −9.60 ± 0.90 eV. It becomes −9.60 − (−11.07) = 1.47 eV when fixed by the rival phases.

##### Charge +3

VASP printed this energy after each step of the relaxation, in eV, and then these last iterations.

```
   1 F= -.16344878E+04 E0= -.16344860E+04  d E =-.355133E-02  mag=    -0.0074
   1 F= -.16367606E+04 E0= -.16367606E+04  d E =-.163676E+04  mag=     0.0007
   2 F= -.16372219E+04 E0= -.16372219E+04  d E =-.163722E+04  mag=    -0.0009
   3 F= -.16378511E+04 E0= -.16378511E+04  d E =-.163785E+04  mag=     0.0009
   4 F= -.16382450E+04 E0= -.16382450E+04  d E =-.163825E+04  mag=    -0.0000
   5 F= -.16397170E+04 E0= -.16397170E+04  d E =-.163972E+04  mag=     0.0005
   6 F= -.16400079E+04 E0= -.16400079E+04  d E =-.164001E+04  mag=    -0.0010
   7 F= -.16399474E+04 E0= -.16399474E+04  d E =-.163995E+04  mag=     0.0002
   8 F= -.16405785E+04 E0= -.16405785E+04  d E =-.164058E+04  mag=    -0.0004
   9 F= -.16403145E+04 E0= -.16403145E+04  d E =-.164031E+04  mag=    -0.0009
  10 F= -.16407523E+04 E0= -.16407523E+04  d E =-.164075E+04  mag=     0.0003
  11 F= -.16407054E+04 E0= -.16407054E+04  d E =-.164071E+04  mag=     0.0001
  12 F= -.16408252E+04 E0= -.16408252E+04  d E =-.164083E+04  mag=     0.0003
  13 F= -.16408406E+04 E0= -.16408406E+04  d E =-.164084E+04  mag=    -0.0005
  14 F= -.16408639E+04 E0= -.16408639E+04  d E =-.164086E+04  mag=    -0.0001
  15 F= -.16408831E+04 E0= -.16408831E+04  d E =-.164088E+04  mag=     0.0001
  16 F= -.16409116E+04 E0= -.16409116E+04  d E =-.164091E+04  mag=     0.0001
  17 F= -.16409121E+04 E0= -.16409121E+04  d E =-.164091E+04  mag=    -0.0001
  18 F= -.16409334E+04 E0= -.16409334E+04  d E =-.164093E+04  mag=     0.0000
  19 F= -.16409337E+04 E0= -.16409337E+04  d E =-.164093E+04  mag=     0.0002
  20 F= -.16409646E+04 E0= -.16409646E+04  d E =-.164096E+04  mag=     0.0001
  21 F= -.16409640E+04 E0= -.16409640E+04  d E =-.164096E+04  mag=     0.0000
  22 F= -.16409989E+04 E0= -.16409989E+04  d E =-.164100E+04  mag=     0.0001
  23 F= -.16410021E+04 E0= -.16410016E+04  d E =-.164100E+04  mag=     0.0000
  24 F= -.16410687E+04 E0= -.16410680E+04  d E =-.164107E+04  mag=    -0.0000
  25 F= -.16414473E+04 E0= -.16414473E+04  d E =-.164145E+04  mag=    -0.0000
  26 F= -.16402305E+04 E0= -.16402305E+04  d E =-.164023E+04  mag=    -0.0000
  27 F= -.16416559E+04 E0= -.16416559E+04  d E =-.164166E+04  mag=     0.0000
  28 F= -.16416504E+04 E0= -.16416504E+04  d E =-.164165E+04  mag=     0.0000
  29 F= -.16418863E+04 E0= -.16418863E+04  d E =-.164189E+04  mag=     0.0000
  30 F= -.16417849E+04 E0= -.16417849E+04  d E =-.164178E+04  mag=     0.0000
  31 F= -.16421891E+04 E0= -.16421891E+04  d E =-.164219E+04  mag=    -0.0000
  32 F= -.16422537E+04 E0= -.16422537E+04  d E =-.164225E+04  mag=     0.0000
  33 F= -.16422579E+04 E0= -.16422579E+04  d E =-.164226E+04  mag=     0.0000
  34 F= -.16423036E+04 E0= -.16423036E+04  d E =-.164230E+04  mag=     0.0000
  35 F= -.16422963E+04 E0= -.16422963E+04  d E =-.164230E+04  mag=     0.0000
  36 F= -.16423410E+04 E0= -.16423410E+04  d E =-.164234E+04  mag=     0.0000
  37 F= -.16423392E+04 E0= -.16423392E+04  d E =-.164234E+04  mag=     0.0000
  38 F= -.16423686E+04 E0= -.16423686E+04  d E =-.164237E+04  mag=     0.0000
  39 F= -.16423540E+04 E0= -.16423540E+04  d E =-.164235E+04  mag=     0.0000
  40 F= -.16423895E+04 E0= -.16423895E+04  d E =-.164239E+04  mag=     0.0000
  41 F= -.16423755E+04 E0= -.16423755E+04  d E =-.164238E+04  mag=     0.0000
  42 F= -.16424015E+04 E0= -.16424015E+04  d E =-.164240E+04  mag=     0.0000
  43 F= -.16423873E+04 E0= -.16423873E+04  d E =-.164239E+04  mag=     0.0000
  44 F= -.16424107E+04 E0= -.16424107E+04  d E =-.164241E+04  mag=     0.0000
  45 F= -.16423761E+04 E0= -.16423761E+04  d E =-.164238E+04  mag=     0.0000
  46 F= -.16424192E+04 E0= -.16424192E+04  d E =-.164242E+04  mag=    -0.0000
  47 F= -.16424201E+04 E0= -.16424201E+04  d E =-.164242E+04  mag=     0.0000
  48 F= -.16424258E+04 E0= -.16424258E+04  d E =-.164243E+04  mag=    -0.0000
  49 F= -.16424255E+04 E0= -.16424255E+04  d E =-.164243E+04  mag=     0.0000
  50 F= -.16424334E+04 E0= -.16424334E+04  d E =-.164243E+04  mag=     0.0000
  51 F= -.16424369E+04 E0= -.16424369E+04  d E =-.164244E+04  mag=     0.0000
  52 F= -.16424366E+04 E0= -.16424366E+04  d E =-.164244E+04  mag=    -0.0000
  53 F= -.16424374E+04 E0= -.16424374E+04  d E =-.164244E+04  mag=    -0.0000
  54 F= -.16424428E+04 E0= -.16424428E+04  d E =-.164244E+04  mag=     0.0000
  55 F= -.16424517E+04 E0= -.16424517E+04  d E =-.164245E+04  mag=    -0.0000
  56 F= -.16424531E+04 E0= -.16424531E+04  d E =-.164245E+04  mag=     0.0000
  57 F= -.16424614E+04 E0= -.16424614E+04  d E =-.164246E+04  mag=     0.0000
  58 F= -.16424681E+04 E0= -.16424681E+04  d E =-.164247E+04  mag=     0.0000
  59 F= -.16424756E+04 E0= -.16424756E+04  d E =-.164248E+04  mag=    -0.0000
   1 F= -.16424756E+04 E0= -.16424756E+04  d E =-.839369E-25  mag=     0.0000

       N       E                     dE             d eps       ncg     rms          rms(c)
DAV:   1    -0.164247568167E+04   -0.16425E+04   -0.45481E-04   920   0.682E-02    0.397E-02
DAV:   2    -0.164247566016E+04    0.21515E-04   -0.16858E-04   824   0.297E-02    0.292E-02
DAV:   3    -0.164247564028E+04    0.19881E-04   -0.64346E-05   840   0.221E-02    0.151E-02
DAV:   4    -0.164247564114E+04   -0.86313E-06   -0.28472E-05   816   0.120E-02
   1 F= -.16424756E+04 E0= -.16424756E+04  d E =-.839369E-25  mag=     0.0000

  free  energy   TOTEN  =     -1642.47564114 eV
  energy  without entropy=    -1642.47564114  energy(sigma->0) =    -1642.47564114
```

It has 2 electrons more than the nominal charges would give. It started from PET-MAD's structure, with the bonds round one or two ions bent to hold the extra charge, slightly shaken. In 61 steps F fell by 7.99 eV, E0 ended at −1642.4756 eV, and the largest force ended at 0.651 eV/Å. The relaxation hadn't ended, with about 0.11 eV still to gain, so the energy is an upper bound. The cell's moment is 0.00 μB, against 0.00 without the defect. The relaxation and the second sampling of k took 227 min of wall time on 16 CPU cores.

Its atoms are O 1 to 76, Se 77 to 88 and Ta 89 to 105. These are the relaxed atoms nearest to the defect, and any others that moved far, with the moments that VASP found in their spheres.

| Atom | From the defect (Å) | Offset x, y, z (Å) | Moved (Å) | Moment (μB) |
|---|---|---|---|---|
| Ta105 (the defect's) | 0.00 | 0.00 0.00 0.00 |  | 0.00 |
| O30 | 1.81 | 0.13 −1.58 −0.87 | 0.36 | 0.00 |
| O23 | 2.01 | −1.26 −0.48 1.49 | 0.83 | 0.00 |
| O13 | 2.03 | 1.51 1.34 −0.26 | 0.36 | 0.01 |
| O14 | 2.04 | −0.08 0.76 −1.90 | 0.54 | 0.00 |
| O28 | 2.09 | 1.25 −1.09 1.26 | 0.69 | 0.00 |
| O6 | 2.49 | −1.66 1.75 0.60 | 0.55 | 0.00 |
| O8 | 2.53 | 0.73 1.32 2.02 | 1.07 | 0.00 |
| O1 | 2.95 | −2.14 −0.64 −1.93 | 0.13 | 0.00 |
| Se77 | 3.10 | 1.40 2.57 1.03 | 0.48 | 0.01 |
| Se78 | 3.18 | −2.64 0.64 1.65 | 0.40 | 0.00 |
| Ta95 | 3.25 | 1.22 −3.01 −0.04 | 0.17 | 0.00 |
| Ta96 | 3.26 | 0.87 −0.51 3.10 | 0.16 | 0.00 |
| Se79 | 3.30 | −1.06 −0.06 −3.13 | 1.29 | 0.00 |
| O15 | 4.30 | 2.99 2.73 1.44 | 0.79 | 0.00 |
| O31 | 4.84 | 3.71 −2.29 2.11 | 1.21 | −0.81 |
| O53 | 5.06 | −4.06 2.78 1.20 | 0.66 | 0.00 |
| O35 | 5.26 | 0.52 1.77 −4.92 | 0.35 | −0.83 |
| O44 | 5.98 | 5.51 2.10 0.99 | 0.42 | 0.01 |
| O46 | 6.28 | −5.73 1.26 2.26 | 0.41 | 0.00 |

VASP's levels round the last filled one were these, in eV.

```
 spin component 1
 k-point     1 :       0.2300    0.3120    0.2920
  band No.  band energies     occupation
    351       0.3204      1.00000
    352       0.3986      1.00000
    353       0.4306      1.00000
    354       0.4895      1.00000
    355       0.5515      1.00000
    356       0.6040      1.00000
    357       2.9733      0.00000
    358       3.0315      0.00000
    359       3.5060      0.00000
    360       3.6319      0.00000
    361       3.8454      0.00000
    362       4.0236      0.00000
 spin component 2
 k-point     1 :       0.2300    0.3120    0.2920
  band No.  band energies     occupation
    351       0.3440      1.00000
    352       0.3818      1.00000
    353       0.5031      1.00000
    354       0.5285      1.00000
    355       0.5732      1.00000
    356       0.6218      1.00000
    357       2.8634      0.00000
    358       3.1229      0.00000
    359       3.4135      0.00000
    360       3.4889      0.00000
    361       3.8628      0.00000
    362       4.0180      0.00000
```

The mean potential at the atoms differs from the perfect cell's so that −0.149 eV is added to each, and the perfect cell's highest filled level, 0.239 eV, is taken away. The shares are from VASP's projections on the atoms.

| Spin | Band | Level (eV) | Filling | Atoms spanned | Largest shares |
|---|---|---|---|---|---|
| up | 354 | 0.10 | 1.00 | 6.3 | O50 28%, O54 28%, O51 4% |
| up | 355 | 0.16 | 1.00 | 12.9 | O1 18%, O3 15%, Se79 8% |
| up | 356 | 0.22 | 1.00 | 14.9 | O32 18%, O50 8%, O54 8% |
| up | 357 | 2.58 | 0.00 | 2.2 | O31 48%, O35 47% |
| down | 353 | 0.11 | 1.00 | 5.9 | O69 29%, O73 28%, O1 7% |
| down | 354 | 0.14 | 1.00 | 14.9 | O69 14%, O73 14%, O1 11% |
| down | 355 | 0.18 | 1.00 | 17.1 | O73 13%, O69 12%, O32 9% |
| down | 356 | 0.23 | 1.00 | 11.4 | O73 18%, O69 18%, O32 10% |
| down | 357 | 2.47 | 0.00 | 2.8 | O12 48%, O16 35%, Se77 6% |

VASP's potentials at the atoms were these, in eV.

```
       1 -76.8826       2 -76.3408       3 -76.8279       4 -77.1069       5 -76.4714
       6 -77.9957       7 -77.5089       8 -77.7940       9 -76.6492      10 -76.5242
      11 -77.7645      12 -80.0604      13 -78.2970      14 -77.2993      15 -77.7327
      16 -80.0088      17 -76.4665      18 -77.0373      19 -76.8095      20 -77.6484
      21 -76.4710      22 -77.3839      23 -77.8897      24 -76.2475      25 -77.4014
      26 -77.1763      27 -76.8069      28 -77.2441      29 -77.4957      30 -77.1489
      31 -80.0713      32 -76.6719      33 -77.6596      34 -76.7303      35 -80.0887
      36 -76.7753      37 -76.6335      38 -76.9757      39 -77.2547      40 -76.1547
      41 -77.0752      42 -77.0311      43 -76.3407      44 -77.5732      45 -77.2809
      46 -77.2038      47 -76.6246      48 -76.6447      49 -78.0969      50 -79.6972
      51 -77.1429      52 -77.1531      53 -77.2691      54 -79.6473      55 -76.3753
      56 -77.1424      57 -76.6791      58 -77.7308      59 -76.2854      60 -78.1223
      61 -77.3313      62 -76.2994      63 -77.3307      64 -76.9130      65 -76.8428
      66 -76.7417      67 -76.8432      68 -77.3460      69 -79.5450      70 -76.8487
      71 -77.4048      72 -76.8169      73 -79.5019      74 -76.9476      75 -76.5837
      76 -76.5083      77 -64.1200      78 -63.9476      79 -63.2249      80 -62.9445
      81 -63.4732      82 -64.7540      83 -63.4354      84 -63.6576      85 -64.4245
      86 -63.0805      87 -63.3817      88 -65.1002      89 -47.2556      90 -47.7681
      91 -47.7819      92 -47.4209      93 -47.3346      94 -47.2351      95 -47.4671
      96 -47.9668      97 -47.4245      98 -47.4838      99 -47.7970     100 -47.3193
     101 -47.1714     102 -47.3803     103 -47.4725     104 -47.4422     105 -48.3683
```

The point-charge model gives +0.879 eV for the images. Beyond 4.87 Å the 69 far atoms' potentials differ from the model's by −0.109 V, with a scatter of 0.193 V. So E_corr = 0.879 − (+3)(−0.109) = +1.206 eV.

E_defect − E_perfect = −1642.4756 − (−1582.2217) = −60.254 eV.

With the second sampling of k the same atoms gave this.

```
   1 F= -.16425055E+04 E0= -.16425055E+04  d E =-.222033E-23  mag=    -0.0000
```

There the difference is −1642.5055 − (−1582.2639) = −60.242 eV. The error bar is √(0.012² + 0.579² + 0.108²), which is rounded to 0.59 eV.

Against the pure elements, with E_F = 0, E_f = −60.254 + (1.206) − (−48.415) + (+3)(0.288) = −9.77 ± 0.59 eV. It becomes −9.77 − (−11.07) = 1.30 eV when fixed by the rival phases.

##### Its transition levels

Of these states, that at +3 is lowest for every Fermi level in the gap.

#### The Ta-on-Se antisite, on site Se2

##### Charge +1

VASP printed this energy after each step of the relaxation, in eV, and then these last iterations.

```
   1 F= -.16219650E+04 E0= -.16219650E+04  d E =-.471794E-11  mag=    -0.0007
   1 F= -.16211415E+04 E0= -.16211415E+04  d E =-.115123E-16  mag=     0.0000
   1 F= -.16217150E+04 E0= -.16217150E+04  d E =-.222516E-26  mag=     0.0000
   1 F= -.16232257E+04 E0= -.16232257E+04  d E =-.931902E-13  mag=     3.9973
   1 F= -.16233904E+04 E0= -.16233904E+04  d E =-.167243E-24  mag=     3.9995
   1 F= -.16235182E+04 E0= -.16235182E+04  d E =-.405820E-39  mag=     4.0000
   1 F= -.16234661E+04 E0= -.16234661E+04  d E =-.100276E-37  mag=     3.9988
   1 F= -.16236355E+04 E0= -.16236355E+04  d E =-.332189E-31  mag=     4.0001
   1 F= -.16237036E+04 E0= -.16237036E+04  d E =-.248482E-29  mag=     3.9996
   1 F= -.16236640E+04 E0= -.16236640E+04  d E =-.299037E-11  mag=     4.0000
   1 F= -.16237375E+04 E0= -.16237375E+04  d E =-.846512E-32  mag=     4.0000
   1 F= -.16237084E+04 E0= -.16237084E+04  d E =-.328541E-42  mag=     3.9999
   1 F= -.16237816E+04 E0= -.16237816E+04  d E =-.444830E-33  mag=     4.0000
   1 F= -.16237870E+04 E0= -.16237870E+04  d E =-.358748E-11  mag=     4.0000
   1 F= -.16237972E+04 E0= -.16237972E+04  d E =-.609963E-33  mag=     4.0000
   1 F= -.16238076E+04 E0= -.16238076E+04  d E =-.133547E-36  mag=     4.0000
   1 F= -.16238094E+04 E0= -.16238094E+04  d E =-.892351E-32  mag=     4.0000
   1 F= -.16238191E+04 E0= -.16238191E+04  d E =-.143459E-38  mag=     4.0000
   1 F= -.16238204E+04 E0= -.16238204E+04  d E =-.346862E-38  mag=     4.0000
   1 F= -.16238291E+04 E0= -.16238291E+04  d E =-.152053E-36  mag=     4.0000
   1 F= -.16238295E+04 E0= -.16238295E+04  d E =-.294178E-35  mag=     4.0000
   1 F= -.16238358E+04 E0= -.16238358E+04  d E =-.106167E-38  mag=     4.0000
   1 F= -.16238264E+04 E0= -.16238264E+04  d E =-.244261E-34  mag=     4.0000
   1 F= -.16238401E+04 E0= -.16238401E+04  d E =-.749796E-38  mag=     4.0000
   1 F= -.16238309E+04 E0= -.16238309E+04  d E =-.312102E-35  mag=     4.0000
   1 F= -.16238450E+04 E0= -.16238450E+04  d E =-.230127E-36  mag=     4.0000
   1 F= -.16238314E+04 E0= -.16238314E+04  d E =-.924566E-41  mag=     4.0000
   1 F= -.16238485E+04 E0= -.16238485E+04  d E =-.576302E-38  mag=     4.0000
   1 F= -.16238409E+04 E0= -.16238409E+04  d E =-.430784E-33  mag=     4.0000
   1 F= -.16238512E+04 E0= -.16238512E+04  d E =-.281461E-38  mag=     4.0000
   1 F= -.16238460E+04 E0= -.16238460E+04  d E =-.205517E-37  mag=     4.0000
   1 F= -.16238531E+04 E0= -.16238531E+04  d E =-.555760E-36  mag=     4.0000
   1 F= -.16238447E+04 E0= -.16238447E+04  d E =-.282054E-32  mag=     4.0000
   1 F= -.16238545E+04 E0= -.16238545E+04  d E =-.133146E-36  mag=     4.0000
   1 F= -.16238433E+04 E0= -.16238433E+04  d E =-.304049E-38  mag=     4.0000

       N       E                     dE             d eps       ncg     rms          rms(c)
...
DAV:   7    -0.162385294151E+04    0.37969E-02   -0.84110E-03  1584   0.195E-01    0.533E-01
DAV:   8    -0.162384682762E+04    0.61139E-02   -0.28116E-02  1592   0.377E-01    0.237E-01
DAV:   9    -0.162384496355E+04    0.18641E-02   -0.65099E-03  1744   0.243E-01    0.243E-01
DAV:  10    -0.162384329230E+04    0.16713E-02   -0.12348E-02  1832   0.296E-01    0.129E-01
DAV:  11    -0.162384335516E+04   -0.62855E-04   -0.21158E-03  1424   0.946E-02    0.954E-02
DAV:  12    -0.162384333826E+04    0.16894E-04   -0.57774E-04  1032   0.540E-02
   1 F= -.16238433E+04 E0= -.16238433E+04  d E =-.304049E-38  mag=     4.0000

  free  energy   TOTEN  =     -1623.84333826 eV
  energy  without entropy=    -1623.84333826  energy(sigma->0) =    -1623.84333826
```

It has 2 holes more than the nominal charges would give. It started from the perfect crystal's positions, with the bonds round one or two ions bent to hold the extra charge, slightly shaken. In 35 steps F fell by 1.88 eV, E0 ended at −1623.8433 eV, and the largest force ended at 0.259 eV/Å. The cell's moment is 4.00 μB, against 0.00 without the defect. The relaxation and the second sampling of k took 168 min of wall time on 16 CPU cores.

Its atoms are O 1 to 76, Se 77 to 87 and Ta 88 to 104. These are the relaxed atoms nearest to the defect, and any others that moved far, with the moments that VASP found in their spheres.

| Atom | From the defect (Å) | Offset x, y, z (Å) | Moved (Å) | Moment (μB) |
|---|---|---|---|---|
| Ta88 (the defect's) | 0.00 | 0.00 0.00 0.00 | 0.31 | 0.01 |
| O7 | 1.77 | −0.04 0.74 1.61 | 0.36 | 0.00 |
| O6 | 1.83 | 0.41 1.37 −1.14 | 0.17 | 0.01 |
| O23 | 1.87 | 1.72 −0.73 −0.01 | 0.20 | 0.01 |
| O46 | 2.09 | −2.08 0.10 −0.19 | 0.92 | 0.00 |
| O73 | 2.41 | −0.23 −2.37 0.35 | 0.69 | 0.68 |
| O67 | 3.17 | −2.03 −1.14 2.16 | 0.08 | 0.01 |
| Ta98 | 3.46 | −0.90 −0.13 3.34 | 0.17 | 0.00 |
| O53 | 3.50 | −2.00 2.68 −1.03 | 0.07 | 0.01 |
| O69 | 3.51 | −0.92 −3.32 0.70 | 0.51 | 0.92 |
| O12 | 3.51 | 1.98 2.76 0.92 | 0.06 | 0.86 |
| Se82 | 3.52 | −3.09 1.42 −0.92 | 0.28 | 0.00 |
| O60 | 3.53 | 2.57 0.18 2.42 | 0.08 | 0.00 |
| Ta99 | 3.64 | −0.17 2.99 −2.07 | 0.11 | 0.00 |
| O51 | 4.11 | −3.22 0.77 −2.44 | 0.52 | 0.00 |

On the way, 2 of the magnetic ions' moments turned over, so this energy also has that change of spin order in it.

VASP's levels round the last filled one were these, in eV.

```
 spin component 1
 k-point     1 :       0.2300    0.3120    0.2920
  band No.  band energies     occupation
    351       0.0535      1.00000
    352       0.0812      1.00000
    353       0.0972      1.00000
    354       0.1446      1.00000
    355       0.2778      1.00000
    356       0.3102      1.00000
    357       3.0390      0.00000
    358       3.1097      0.00000
    359       3.9266      0.00000
    360       3.9810      0.00000
    361       4.0630      0.00000
    362       4.1029      0.00000
 spin component 2
 k-point     1 :       0.2300    0.3120    0.2920
  band No.  band energies     occupation
    347       0.0248      1.00000
    348       0.0592      1.00000
    349       0.0797      1.00000
    350       0.1359      1.00000
    351       0.2572      1.00000
    352       0.2858      1.00000
    353       1.8569      0.00000
    354       2.0787      0.00000
    355       2.9323      0.00000
    356       3.0334      0.00000
    357       3.0683      0.00000
    358       3.1734      0.00000
```

The mean potential at the atoms differs from the perfect cell's so that +0.011 eV is added to each, and the perfect cell's highest filled level, 0.239 eV, is taken away. The shares are from VASP's projections on the atoms.

| Spin | Band | Level (eV) | Filling | Atoms spanned | Largest shares |
|---|---|---|---|---|---|
| up | 356 | 0.08 | 1.00 | 14.1 | O32 19%, Se79 9%, O27 9% |
| up | 357 | 2.81 | 0.00 | 2.2 | O31 50%, O35 44% |
| down | 352 | 0.06 | 1.00 | 9.3 | O32 25%, Se79 12%, O27 11% |
| down | 353 | 1.63 | 0.00 | 2.4 | O69 51%, O73 39%, Ta88 3% |
| down | 354 | 1.85 | 0.00 | 2.3 | O69 54%, O73 37% |

VASP's potentials at the atoms were these, in eV.

```
       1 -77.5820       2 -76.5550       3 -77.5593       4 -77.3732       5 -76.5902
       6 -77.6830       7 -77.2983       8 -77.1816       9 -76.8966      10 -76.9453
      11 -77.8738      12 -80.1921      13 -77.3095      14 -77.5456      15 -77.2576
      16 -80.1401      17 -76.6964      18 -77.0330      19 -76.8654      20 -77.6172
      21 -76.5438      22 -77.7712      23 -76.9430      24 -76.5161      25 -77.6926
      26 -77.2335      27 -77.0238      28 -76.8916      29 -76.8708      30 -77.7994
      31 -80.0998      32 -76.9283      33 -77.5440      34 -76.9881      35 -80.0512
      36 -77.1630      37 -76.8174      38 -76.8124      39 -77.4928      40 -76.5085
      41 -77.5235      42 -77.3418      43 -76.4404      44 -77.8270      45 -77.4619
      46 -77.7579      47 -76.8970      48 -76.9564      49 -77.9266      50 -80.0596
      51 -77.2818      52 -77.4556      53 -77.2657      54 -80.0065      55 -76.6838
      56 -77.0400      57 -76.8307      58 -77.6627      59 -76.5268      60 -77.4988
      61 -77.7225      62 -76.4566      63 -77.6516      64 -77.1927      65 -77.0593
      66 -76.8633      67 -77.1016      68 -77.6854      69 -81.1993      70 -77.0045
      71 -77.4988      72 -76.9523      73 -81.1525      74 -76.7772      75 -76.8792
      76 -76.8037      77 -63.4788      78 -64.8648      79 -63.2123      80 -63.7570
      81 -64.9491      82 -63.5600      83 -63.9930      84 -64.8061      85 -63.2674
      86 -63.7125      87 -64.9026      88 -47.8031      89 -47.5580      90 -47.6354
      91 -47.9113      92 -47.6062      93 -47.4550      94 -47.5914      95 -47.7451
      96 -47.5117      97 -47.4250      98 -47.5179      99 -47.7540     100 -47.6343
     101 -47.3247     102 -47.5529     103 -47.7224     104 -47.7328
```

The point-charge model gives +0.098 eV for the images. Beyond 4.87 Å the 68 far atoms' potentials differ from the model's by +0.017 V, with a scatter of 0.102 V. So E_corr = 0.098 − (+1)(0.017) = +0.080 eV.

E_defect − E_perfect = −1623.8433 − (−1582.2217) = −41.622 eV.

With the second sampling of k the same atoms gave this.

```
   1 F= -.16238795E+04 E0= -.16238795E+04  d E =-.254138E-23  mag=     4.0001
```

There the difference is −1623.8795 − (−1582.2639) = −41.616 eV. The error bar is √(0.006² + 0.102² + 0.017²), which is rounded to 0.11 eV.

Against the pure elements, with E_F = 0, E_f = −41.622 + (0.080) − (−48.415) + (−14.159) + (+1)(0.288) = −7.00 ± 0.11 eV. It becomes −7.00 − (−11.07) + (−2.58) = 1.49 eV when fixed by the rival phases.

##### Charge 0

VASP printed this energy after each step of the relaxation, in eV, and then these last iterations.

```
   1 F= -.16194513E+04 E0= -.16194511E+04  d E =-.310756E-03  mag=     1.0000
   1 F= -.16225528E+04 E0= -.16225528E+04  d E =-.162255E+04  mag=     1.0000
   2 F= -.16213541E+04 E0= -.16213541E+04  d E =-.162135E+04  mag=     1.0000
   3 F= -.16229214E+04 E0= -.16229214E+04  d E =-.162292E+04  mag=     1.0000
   4 F= -.16227245E+04 E0= -.16227245E+04  d E =-.162272E+04  mag=     1.0000
   5 F= -.16230780E+04 E0= -.16230780E+04  d E =-.162308E+04  mag=     1.0000
   6 F= -.16230811E+04 E0= -.16230811E+04  d E =-.162308E+04  mag=     1.0000
   7 F= -.16231538E+04 E0= -.16231538E+04  d E =-.162315E+04  mag=     1.0000
   8 F= -.16231247E+04 E0= -.16231247E+04  d E =-.162312E+04  mag=     1.0000
   9 F= -.16231905E+04 E0= -.16231905E+04  d E =-.162319E+04  mag=     1.0000
  10 F= -.16231932E+04 E0= -.16231932E+04  d E =-.162319E+04  mag=     1.0000
  11 F= -.16232120E+04 E0= -.16232120E+04  d E =-.162321E+04  mag=     1.0000
  12 F= -.16232148E+04 E0= -.16232148E+04  d E =-.162321E+04  mag=     1.0000
  13 F= -.16232353E+04 E0= -.16232353E+04  d E =-.162324E+04  mag=     1.0000
  14 F= -.16232335E+04 E0= -.16232335E+04  d E =-.162323E+04  mag=     1.0000
  15 F= -.16232480E+04 E0= -.16232480E+04  d E =-.162325E+04  mag=     1.0000
  16 F= -.16232477E+04 E0= -.16232477E+04  d E =-.162325E+04  mag=     1.0000
  17 F= -.16232595E+04 E0= -.16232595E+04  d E =-.162326E+04  mag=     1.0000
  18 F= -.16232554E+04 E0= -.16232554E+04  d E =-.162326E+04  mag=     1.0000
  19 F= -.16232642E+04 E0= -.16232642E+04  d E =-.162326E+04  mag=     1.0000
  20 F= -.16232573E+04 E0= -.16232573E+04  d E =-.162326E+04  mag=     1.0000
  21 F= -.16232670E+04 E0= -.16232670E+04  d E =-.162327E+04  mag=     1.0000
  22 F= -.16232553E+04 E0= -.16232553E+04  d E =-.162326E+04  mag=     1.0000
  23 F= -.16232685E+04 E0= -.16232685E+04  d E =-.162327E+04  mag=     1.0000
  24 F= -.16232549E+04 E0= -.16232549E+04  d E =-.162325E+04  mag=     1.0000
  25 F= -.16232695E+04 E0= -.16232695E+04  d E =-.162327E+04  mag=     1.0000
  26 F= -.16232582E+04 E0= -.16232582E+04  d E =-.162326E+04  mag=     1.0000
   1 F= -.16232588E+04 E0= -.16232588E+04  d E =-.296247E-46  mag=     1.0000

       N       E                     dE             d eps       ncg     rms          rms(c)
DAV:   1    -0.162325882347E+04   -0.16233E+04   -0.41975E-05   800   0.964E-03    0.443E-03
DAV:   2    -0.162325882349E+04   -0.17651E-07   -0.88424E-06   736   0.430E-03    0.521E-03
DAV:   3    -0.162325882403E+04   -0.53578E-06   -0.32731E-06   736   0.240E-03
   1 F= -.16232588E+04 E0= -.16232588E+04  d E =-.296247E-46  mag=     1.0000

  free  energy   TOTEN  =     -1623.25882403 eV
  energy  without entropy=    -1623.25882403  energy(sigma->0) =    -1623.25882403
```

It has 1 hole more than the nominal charges would give. It started from PET-MAD's structure, with the bonds round one or two ions bent to hold the extra charge, slightly shaken. In 28 steps F fell by 3.81 eV, E0 ended at −1623.2588 eV, and the largest force ended at 0.238 eV/Å. The cell's moment is 1.00 μB, against 0.00 without the defect. The relaxation and the second sampling of k took 109 min of wall time on 16 CPU cores.

Its atoms are O 1 to 76, Se 77 to 87 and Ta 88 to 104. These are the relaxed atoms nearest to the defect, and any others that moved far, with the moments that VASP found in their spheres.

| Atom | From the defect (Å) | Offset x, y, z (Å) | Moved (Å) | Moment (μB) |
|---|---|---|---|---|
| Ta88 (the defect's) | 0.00 | 0.00 0.00 0.00 | 0.14 | 0.02 |
| O7 | 1.82 | −0.19 0.63 1.69 | 0.24 | 0.00 |
| O23 | 1.85 | 1.80 −0.39 0.01 | 0.15 | 0.00 |
| O6 | 1.87 | 0.19 1.47 −1.13 | 0.29 | 0.00 |
| O73 | 2.08 | −0.49 −1.77 −0.98 | 2.09 | −0.41 |
| O69 | 2.13 | −0.47 −2.05 0.35 | 1.82 | −0.44 |
| O46 | 2.37 | −2.34 0.37 0.10 | 0.69 | 0.00 |
| O67 | 3.40 | −2.21 −1.07 2.35 | 0.14 | −0.01 |
| O12 | 3.50 | 1.78 2.86 0.96 | 0.10 | 0.85 |
| O60 | 3.51 | 2.46 0.33 2.48 | 0.04 | 0.00 |
| Ta98 | 3.55 | −1.02 0.00 3.40 | 0.13 | 0.00 |
| Se82 | 3.66 | −3.22 1.47 −0.95 | 0.27 | 0.00 |
| Ta96 | 3.69 | 3.38 −1.06 1.02 | 0.05 | 0.00 |
| O53 | 3.70 | −2.18 2.80 −1.05 | 0.12 | 0.01 |
| O70 | 6.05 | 0.76 −5.56 −2.26 | 0.31 | 0.00 |

VASP's levels round the last filled one were these, in eV.

```
 spin component 1
 k-point     1 :       0.2300    0.3120    0.2920
  band No.  band energies     occupation
    350       0.0659      1.00000
    351       0.0790      1.00000
    352       0.1129      1.00000
    353       0.1324      1.00000
    354       0.1925      1.00000
    355       0.2852      1.00000
    356       2.0142      0.00000
    357       2.8884      0.00000
    358       2.9605      0.00000
    359       3.9372      0.00000
    360       4.0167      0.00000
    361       4.0699      0.00000
 spin component 2
 k-point     1 :       0.2300    0.3120    0.2920
  band No.  band energies     occupation
    349      -0.0087      1.00000
    350       0.0203      1.00000
    351       0.0980      1.00000
    352       0.1375      1.00000
    353       0.1760      1.00000
    354       0.2490      1.00000
    355       2.8830      0.00000
    356       3.0070      0.00000
    357       3.0373      0.00000
    358       3.1280      0.00000
    359       3.9427      0.00000
    360       4.0154      0.00000
```

The mean potential at the atoms differs from the perfect cell's so that −0.013 eV is added to each, and the perfect cell's highest filled level, 0.239 eV, is taken away. The shares are from VASP's projections on the atoms.

| Spin | Band | Level (eV) | Filling | Atoms spanned | Largest shares |
|---|---|---|---|---|---|
| up | 355 | 0.03 | 1.00 | 14.5 | O32 19%, Se79 9%, O76 8% |
| up | 356 | 1.76 | 0.00 | 2.3 | O69 48%, O73 44% |
| down | 354 | 0.00 | 1.00 | 10.4 | O32 23%, Se79 11%, O27 10% |
| down | 355 | 2.63 | 0.00 | 2.2 | O12 49%, O16 46% |

E_defect − E_perfect = −1623.2588 − (−1582.2217) = −41.037 eV.

With the second sampling of k the same atoms gave this.

```
   1 F= -.16232924E+04 E0= -.16232924E+04  d E =-.341486E-38  mag=     1.0000
```

There the difference is −1623.2924 − (−1582.2639) = −41.029 eV. The error bar is √(0.009² + 0.017²), which is rounded to 0.02 eV.

Against the pure elements, with E_F = 0, E_f = −41.037 − (−48.415) + (−14.159) = −6.78 ± 0.02 eV. It becomes −6.78 − (−11.07) + (−2.58) = 1.71 eV when fixed by the rival phases.

Another start, from the atoms of charge +1, ended at nearly the same energy, in 210 min of wall time on 16 CPU cores.

```
1 F= -.16232569E+04 E0= -.16232569E+04  d E =-.206478E-13  mag=     1.0000
```

##### Its transition levels

Its lowest states cross where E_F = (−6.78 − (−7.00))/1 = 0.22 eV, from +1 to 0. This leaves out charge −1, for which no run reached a usable energy, and which could add a level or replace one.

#### The Se interstitial, from void 5

##### Charge +6

VASP printed this energy after each step of the relaxation, in eV, and then these last iterations.

```
   1 F= -.15991368E+04 E0= -.15991308E+04  d E =-.119698E-01  mag=    -0.7758
   1 F= -.16002810E+04 E0= -.16002753E+04  d E =-.160028E+04  mag=    -0.6779
   2 F= -.16007580E+04 E0= -.16007532E+04  d E =-.160076E+04  mag=    -0.5453
   3 F= -.16011951E+04 E0= -.16011902E+04  d E =-.160120E+04  mag=    -0.6101
   4 F= -.16017359E+04 E0= -.16017311E+04  d E =-.160174E+04  mag=    -1.7162
   5 F= -.16020246E+04 E0= -.16020246E+04  d E =-.160202E+04  mag=    -2.0000
   6 F= -.16022708E+04 E0= -.16022708E+04  d E =-.160227E+04  mag=    -2.0000
   7 F= -.16022147E+04 E0= -.16022147E+04  d E =-.160221E+04  mag=    -2.0000
   8 F= -.16033193E+04 E0= -.16033193E+04  d E =-.160332E+04  mag=    -2.0000
   9 F= -.16033396E+04 E0= -.16033396E+04  d E =-.160334E+04  mag=    -2.0000
  10 F= -.16027945E+04 E0= -.16027945E+04  d E =-.160279E+04  mag=    -2.0000
  11 F= -.16040168E+04 E0= -.16040168E+04  d E =-.160402E+04  mag=    -2.0000
  12 F= -.16036429E+04 E0= -.16036429E+04  d E =-.160364E+04  mag=    -2.0000
  13 F= -.16043068E+04 E0= -.16043068E+04  d E =-.160431E+04  mag=    -2.0000
  14 F= -.16040571E+04 E0= -.16040571E+04  d E =-.160406E+04  mag=    -2.0000
  15 F= -.16044620E+04 E0= -.16044620E+04  d E =-.160446E+04  mag=    -2.0000
  16 F= -.16042871E+04 E0= -.16042871E+04  d E =-.160429E+04  mag=    -2.0000
  17 F= -.16045226E+04 E0= -.16045226E+04  d E =-.160452E+04  mag=    -2.0000
  18 F= -.16044884E+04 E0= -.16044884E+04  d E =-.160449E+04  mag=    -2.0000
  19 F= -.16045462E+04 E0= -.16045462E+04  d E =-.160455E+04  mag=    -2.0000
  20 F= -.16045278E+04 E0= -.16045278E+04  d E =-.160453E+04  mag=    -2.0000
  21 F= -.16045532E+04 E0= -.16045532E+04  d E =-.160455E+04  mag=    -2.0000
  22 F= -.16045377E+04 E0= -.16045377E+04  d E =-.160454E+04  mag=    -2.0000
  23 F= -.16045569E+04 E0= -.16045569E+04  d E =-.160456E+04  mag=    -2.0000
  24 F= -.16045395E+04 E0= -.16045395E+04  d E =-.160454E+04  mag=    -2.0000
  25 F= -.16045578E+04 E0= -.16045578E+04  d E =-.160456E+04  mag=    -2.0000
  26 F= -.16045370E+04 E0= -.16045370E+04  d E =-.160454E+04  mag=    -2.0000
  27 F= -.16045601E+04 E0= -.16045601E+04  d E =-.160456E+04  mag=    -2.0000
  28 F= -.16045561E+04 E0= -.16045561E+04  d E =-.160456E+04  mag=    -2.0000
  29 F= -.16045609E+04 E0= -.16045609E+04  d E =-.160456E+04  mag=    -2.0000
  30 F= -.16045535E+04 E0= -.16045535E+04  d E =-.160455E+04  mag=    -2.0000
   1 F= -.16045544E+04 E0= -.16045544E+04  d E =-.418105E-17  mag=    -2.0000

       N       E                     dE             d eps       ncg     rms          rms(c)
DAV:   1    -0.160455443301E+04   -0.16046E+04   -0.45042E-05   800   0.107E-02    0.393E-03
DAV:   2    -0.160455443408E+04   -0.10727E-05   -0.99444E-06   800   0.431E-03    0.428E-03
DAV:   3    -0.160455443433E+04   -0.24459E-06   -0.39589E-06   752   0.261E-03
   1 F= -.16045544E+04 E0= -.16045544E+04  d E =-.418105E-17  mag=    -2.0000

  free  energy   TOTEN  =     -1604.55443433 eV
  energy  without entropy=    -1604.55443433  energy(sigma->0) =    -1604.55443433
```

At this charge every ion could keep its nominal one. It started from PET-MAD's structure, slightly shaken. In 32 steps F fell by 5.42 eV, E0 ended at −1604.5544 eV, and the largest force ended at 0.380 eV/Å. The cell's moment is −2.00 μB, against 0.00 without the defect. The relaxation and the second sampling of k took 100 min of wall time on 16 CPU cores.

Its atoms are O 1 to 76, Se 77 to 89 and Ta 90 to 105. These are the relaxed atoms nearest to the defect, and any others that moved far, with the moments that VASP found in their spheres.

| Atom | From the defect (Å) | Offset x, y, z (Å) | Moved (Å) | Moment (μB) |
|---|---|---|---|---|
| Se89 (the defect's) | 0.00 | 0.00 0.00 0.00 |  | 0.00 |
| O57 | 1.74 | −0.92 0.44 1.41 | 0.26 | −0.01 |
| O29 | 1.76 | 0.62 1.49 −0.69 | 0.18 | 0.00 |
| O74 | 1.77 | −1.49 0.16 −0.94 | 0.31 | 0.00 |
| O1 | 2.71 | 0.37 −2.46 1.08 | 0.11 | 0.00 |
| O14 | 2.72 | 2.48 −1.01 0.47 | 0.10 | 0.00 |
| O31 | 2.84 | 1.72 −0.81 −2.12 | 0.22 | −0.82 |
| Ta98 | 2.99 | −2.88 −0.36 0.74 | 0.36 | 0.00 |
| O40 | 2.99 | −2.14 −2.07 0.33 | 0.06 | 0.00 |
| Ta97 | 3.03 | −1.01 1.79 −2.22 | 0.42 | 0.00 |
| O18 | 3.07 | 1.23 2.03 1.94 | 0.10 | 0.00 |
| Se79 | 3.35 | 2.00 −2.57 0.76 | 0.09 | 0.00 |
| O60 | 3.41 | −1.67 2.91 −0.59 | 0.09 | 0.00 |
| O35 | 3.43 | 2.66 −0.03 −2.17 | 0.14 | −0.81 |

VASP's levels round the last filled one were these, in eV.

```
 spin component 1
 k-point     1 :       0.2300    0.3120    0.2920
  band No.  band energies     occupation
    346       0.1439      1.00000
    347       0.2738      1.00000
    348       0.3547      1.00000
    349       0.3864      1.00000
    350       0.4347      1.00000
    351       0.4403      1.00000
    352       0.8307      0.00000
    353       0.8713      0.00000
    354       2.9376      0.00000
    355       3.1615      0.00000
    356       3.3486      0.00000
    357       3.4419      0.00000
 spin component 2
 k-point     1 :       0.2300    0.3120    0.2920
  band No.  band energies     occupation
    348       0.1076      1.00000
    349       0.1323      1.00000
    350       0.1608      1.00000
    351       0.3032      1.00000
    352       0.3322      1.00000
    353       0.3470      1.00000
    354       3.3096      0.00000
    355       3.3944      0.00000
    356       3.4751      0.00000
    357       3.4922      0.00000
    358       3.9346      0.00000
    359       4.1222      0.00000
```

The mean potential at the atoms differs from the perfect cell's so that −0.004 eV is added to each, and the perfect cell's highest filled level, 0.239 eV, is taken away. The shares are from VASP's projections on the atoms.

| Spin | Band | Level (eV) | Filling | Atoms spanned | Largest shares |
|---|---|---|---|---|---|
| up | 348 | 0.11 | 1.00 | 4.7 | O50 32%, O54 32%, O16 5% |
| up | 349 | 0.14 | 1.00 | 7.1 | O16 26%, O12 24%, O13 8% |
| up | 350 | 0.19 | 1.00 | 3.9 | O12 36%, O16 35%, O50 3% |
| up | 351 | 0.20 | 1.00 | 3.8 | O50 38%, O54 34%, O9 3% |
| up | 352 | 0.59 | 0.00 | 6.6 | O70 24%, Se86 21%, O65 16% |
| up | 353 | 0.63 | 0.00 | 6.6 | O32 23%, Se80 21%, O27 18% |
| down | 353 | 0.10 | 1.00 | 5.9 | O69 29%, O73 27%, O13 8% |
| down | 354 | 3.07 | 0.00 | 2.5 | O50 49%, O54 39% |

VASP's potentials at the atoms were these, in eV.

```
       1 -77.4787       2 -76.3498       3 -77.3519       4 -77.2615       5 -76.4496
       6 -77.6741       7 -77.2089       8 -77.5201       9 -76.5874      10 -76.9605
      11 -77.6062      12 -79.7055      13 -76.8904      14 -77.4072      15 -76.9543
      16 -79.6656      17 -76.7655      18 -76.9515      19 -76.5520      20 -77.7647
      21 -76.4766      22 -77.3997      23 -77.9879      24 -76.4638      25 -77.5736
      26 -77.0867      27 -77.6145      28 -76.9029      29 -78.3165      30 -77.6417
      31 -80.0707      32 -77.7971      33 -77.4018      34 -77.4669      35 -80.0512
      36 -76.5928      37 -76.9338      38 -76.8226      39 -77.5593      40 -76.5496
      41 -77.6717      42 -77.3203      43 -76.5487      44 -77.5059      45 -77.3778
      46 -77.1037      47 -77.3039      48 -76.7816      49 -77.8093      50 -79.7410
      51 -77.8312      52 -77.9078      53 -77.2902      54 -79.6881      55 -76.9009
      56 -76.6986      57 -78.1604      58 -77.4475      59 -76.4639      60 -77.6082
      61 -77.2591      62 -76.3897      63 -77.5671      64 -77.1136      65 -77.6350
      66 -76.7007      67 -76.7330      68 -77.7413      69 -79.7462      70 -77.8270
      71 -77.3488      72 -77.4943      73 -79.6985      74 -78.1528      75 -76.8409
      76 -76.6924      77 -63.2426      78 -63.7765      79 -64.6451      80 -63.8238
      81 -63.5479      82 -64.6856      83 -63.5495      84 -63.6315      85 -64.8761
      86 -63.8600      87 -63.5835      88 -64.7647      89 -64.3310      90 -47.2195
      91 -47.7689      92 -47.5267      93 -47.3832      94 -47.3493      95 -47.4939
      96 -47.6384      97 -47.9915      98 -47.7535      99 -47.3815     100 -47.9176
     101 -47.7398     102 -47.3042     103 -47.3796     104 -47.6011     105 -47.3981
```

The point-charge model gives +3.517 eV for the images. Beyond 4.87 Å the 68 far atoms' potentials differ from the model's by +0.131 V, with a scatter of 0.282 V. So E_corr = 3.517 − (+6)(0.131) = +2.729 eV.

E_defect − E_perfect = −1604.5544 − (−1582.2217) = −22.333 eV.

With the second sampling of k the same atoms gave this.

```
   1 F= -.16045899E+04 E0= -.16045899E+04  d E =-.189612E-12  mag=    -2.0000
```

There the difference is −1604.5899 − (−1582.2639) = −22.326 eV. The error bar is √(0.007² + 1.695² + 0.013²), which is rounded to 1.70 eV.

Against the pure elements, with E_F = 0, E_f = −22.333 + (2.729) − (−14.159) + (+6)(0.288) = −3.72 ± 1.70 eV. It becomes −3.72 − (−2.58) = −1.14 eV when fixed by the rival phases.

##### Charge +5

VASP printed this energy after each step of the relaxation, in eV, and then these last iterations.

```
   1 F= -.15984243E+04 E0= -.15984223E+04  d E =-.392547E-02  mag=     3.0002
   1 F= -.15999702E+04 E0= -.15999697E+04  d E =-.159997E+04  mag=     3.0035
   2 F= -.16007820E+04 E0= -.16007786E+04  d E =-.160078E+04  mag=     3.0000
   3 F= -.16012396E+04 E0= -.16012351E+04  d E =-.160124E+04  mag=     2.9994
   4 F= -.16017760E+04 E0= -.16017740E+04  d E =-.160178E+04  mag=     3.0002
   5 F= -.16028091E+04 E0= -.16028087E+04  d E =-.160281E+04  mag=     3.0268
   6 F= -.16031031E+04 E0= -.16031031E+04  d E =-.160310E+04  mag=     3.0970
   7 F= -.16020055E+04 E0= -.16020055E+04  d E =-.160201E+04  mag=     2.9973
   8 F= -.16035251E+04 E0= -.16035251E+04  d E =-.160353E+04  mag=     2.9999
   9 F= -.16029491E+04 E0= -.16029491E+04  d E =-.160295E+04  mag=     3.0002
  10 F= -.16038040E+04 E0= -.16038040E+04  d E =-.160380E+04  mag=     3.0003
  11 F= -.16036211E+04 E0= -.16036211E+04  d E =-.160362E+04  mag=     3.0021
  12 F= -.16039003E+04 E0= -.16039003E+04  d E =-.160390E+04  mag=     3.0002
  13 F= -.16038162E+04 E0= -.16038162E+04  d E =-.160382E+04  mag=     2.9997
  14 F= -.16039432E+04 E0= -.16039432E+04  d E =-.160394E+04  mag=     3.0004
  15 F= -.16039154E+04 E0= -.16039154E+04  d E =-.160392E+04  mag=     3.0005
  16 F= -.16039584E+04 E0= -.16039584E+04  d E =-.160396E+04  mag=     2.9998
  17 F= -.16039514E+04 E0= -.16039514E+04  d E =-.160395E+04  mag=     3.0008
  18 F= -.16039620E+04 E0= -.16039620E+04  d E =-.160396E+04  mag=     3.0015
  19 F= -.16039545E+04 E0= -.16039545E+04  d E =-.160395E+04  mag=     3.0010
  20 F= -.16039654E+04 E0= -.16039654E+04  d E =-.160397E+04  mag=     3.0005
  21 F= -.16039550E+04 E0= -.16039550E+04  d E =-.160396E+04  mag=     2.9989
  22 F= -.16039670E+04 E0= -.16039670E+04  d E =-.160397E+04  mag=     2.9998
  23 F= -.16039474E+04 E0= -.16039474E+04  d E =-.160395E+04  mag=     2.9997
  24 F= -.16039666E+04 E0= -.16039666E+04  d E =-.160397E+04  mag=     3.0006
  25 F= -.16039516E+04 E0= -.16039516E+04  d E =-.160395E+04  mag=     2.9994
   1 F= -.16039516E+04 E0= -.16039516E+04  d E =-.691238E-16  mag=     3.0000
   1 F= -.16039670E+04 E0= -.16039670E+04  d E =-.190098E-11  mag=     3.0000

       N       E                     dE             d eps       ncg     rms          rms(c)
...
DAV:   6    -0.160397083684E+04    0.94526E-02   -0.76792E-02  1616   0.581E-01    0.416E-01
DAV:   7    -0.160397041832E+04    0.41852E-03   -0.13188E-02  1552   0.246E-01    0.351E-01
DAV:   8    -0.160396844867E+04    0.19697E-02   -0.15703E-02  2000   0.359E-01    0.227E-01
DAV:   9    -0.160396744625E+04    0.10024E-02   -0.30169E-03  1696   0.138E-01    0.151E-01
DAV:  10    -0.160396717611E+04    0.27014E-03   -0.47491E-03  1528   0.143E-01    0.725E-02
DAV:  11    -0.160396700357E+04    0.17254E-03   -0.13806E-03  1504   0.104E-01
   1 F= -.16039670E+04 E0= -.16039670E+04  d E =-.190098E-11  mag=     3.0000

  free  energy   TOTEN  =     -1603.96700357 eV
  energy  without entropy=    -1603.96700357  energy(sigma->0) =    -1603.96700357
```

It has 1 electron more than the nominal charges would give. It started from PET-MAD's structure, with the bonds round one or two ions bent to hold the extra charge, slightly shaken. In 28 steps F fell by 5.54 eV, E0 ended at −1603.9670 eV, and the largest force ended at 0.116 eV/Å. The cell's moment is 3.00 μB, against 0.00 without the defect. The relaxation and the second sampling of k took 87 min of wall time on 16 CPU cores.

Its atoms are O 1 to 76, Se 77 to 89 and Ta 90 to 105. These are the relaxed atoms nearest to the defect, and any others that moved far, with the moments that VASP found in their spheres.

| Atom | From the defect (Å) | Offset x, y, z (Å) | Moved (Å) | Moment (μB) |
|---|---|---|---|---|
| Se89 (the defect's) | 0.00 | 0.00 0.00 0.00 |  | 0.00 |
| O57 | 1.74 | −0.91 0.46 1.41 | 0.28 | −0.01 |
| O29 | 1.76 | 0.62 1.50 −0.67 | 0.19 | 0.00 |
| O74 | 1.77 | −1.49 0.18 −0.93 | 0.30 | 0.00 |
| O1 | 2.69 | 0.36 −2.43 1.11 | 0.11 | 0.00 |
| O14 | 2.71 | 2.47 −0.98 0.52 | 0.07 | 0.00 |
| O31 | 2.85 | 1.77 −0.79 −2.09 | 0.24 | −0.82 |
| O40 | 2.98 | −2.14 −2.05 0.35 | 0.06 | 0.00 |
| Ta98 | 2.99 | −2.87 −0.34 0.75 | 0.35 | 0.00 |
| Ta97 | 3.03 | −1.00 1.82 −2.21 | 0.42 | 0.00 |
| O18 | 3.09 | 1.23 2.06 1.95 | 0.11 | 0.00 |
| Se79 | 3.34 | 2.00 −2.55 0.81 | 0.09 | 0.00 |
| O60 | 3.41 | −1.68 2.92 −0.56 | 0.10 | 0.00 |
| O26 | 3.42 | −0.30 −3.07 −1.47 | 0.06 | 0.00 |

On the way, 2 of the magnetic ions' moments turned over, so this energy also has that change of spin order in it.

VASP's levels round the last filled one were these, in eV.

```
 spin component 1
 k-point     1 :       0.2300    0.3120    0.2920
  band No.  band energies     occupation
    349       0.2977      1.00000
    350       0.3207      1.00000
    351       0.3484      1.00000
    352       0.3980      1.00000
    353       0.4123      1.00000
    354       0.5007      1.00000
    355       0.9357      0.00000
    356       2.9214      0.00000
    357       3.1399      0.00000
    358       3.9559      0.00000
    359       4.1388      0.00000
    360       4.1865      0.00000
 spin component 2
 k-point     1 :       0.2300    0.3120    0.2920
  band No.  band energies     occupation
    346       0.1121      1.00000
    347       0.1528      1.00000
    348       0.1784      1.00000
    349       0.2154      1.00000
    350       0.2860      1.00000
    351       0.4273      1.00000
    352       3.2217      0.00000
    353       3.3029      0.00000
    354       3.3836      0.00000
    355       3.3947      0.00000
    356       3.4201      0.00000
    357       3.5281      0.00000
```

The mean potential at the atoms differs from the perfect cell's so that −0.039 eV is added to each, and the perfect cell's highest filled level, 0.239 eV, is taken away. The shares are from VASP's projections on the atoms.

| Spin | Band | Level (eV) | Filling | Atoms spanned | Largest shares |
|---|---|---|---|---|---|
| up | 352 | 0.12 | 1.00 | 8.9 | O50 23%, O54 21%, O16 5% |
| up | 353 | 0.13 | 1.00 | 8.6 | O16 23%, O12 23%, O70 5% |
| up | 354 | 0.22 | 1.00 | 7 | O12 26%, O16 24%, O70 11% |
| up | 355 | 0.66 | 0.00 | 6 | O32 24%, Se80 22%, O27 19% |
| down | 351 | 0.15 | 1.00 | 8.4 | O70 26%, Se86 13%, O72 11% |
| down | 352 | 2.94 | 0.00 | 2.7 | O50 47%, O54 38%, O69 3% |

VASP's potentials at the atoms were these, in eV.

```
       1 -77.5029       2 -76.3597       3 -77.3588       4 -77.1759       5 -76.4319
       6 -77.7236       7 -77.2608       8 -77.5867       9 -76.5780      10 -76.8600
      11 -77.6602      12 -79.6700      13 -76.9887      14 -77.4188      15 -77.0169
      16 -79.6277      17 -76.5373      18 -76.9657      19 -76.5658      20 -77.7878
      21 -76.4496      22 -77.4466      23 -78.0177      24 -76.4853      25 -77.4516
      26 -77.0602      27 -77.5649      28 -76.8266      29 -78.3622      30 -77.5768
      31 -80.0981      32 -77.7350      33 -77.3865      34 -77.4300      35 -80.0751
      36 -76.6099      37 -76.8696      38 -76.6472      39 -77.5763      40 -76.5764
      41 -77.6689      42 -77.1940      43 -76.6031      44 -77.5919      45 -77.4495
      46 -77.1807      47 -77.2715      48 -76.7113      49 -77.8724      50 -79.8233
      51 -77.8475      52 -77.9578      53 -77.3693      54 -79.7687      55 -76.6648
      56 -76.7832      57 -78.2092      58 -77.4896      59 -76.4639      60 -77.6181
      61 -77.3533      62 -76.3490      63 -77.5191      64 -76.9421      65 -76.8814
      66 -76.7291      67 -76.7803      68 -77.7625      69 -79.7783      70 -76.8055
      71 -77.3806      72 -76.7821      73 -79.7285      74 -78.2047      75 -76.5808
      76 -76.7027      77 -63.3401      78 -63.8493      79 -64.6491      80 -63.8011
      81 -63.4682      82 -64.7454      83 -63.6299      84 -63.7333      85 -64.9107
      86 -62.9890      87 -63.4740      88 -64.7987      89 -64.4148      90 -47.2461
      91 -47.7869      92 -47.5972      93 -47.3027      94 -47.2854      95 -47.4736
      96 -47.5077      97 -47.9713      98 -47.8330      99 -47.4157     100 -47.9419
     101 -47.6595     102 -47.2454     103 -47.2762     104 -47.5977     105 -47.4359
```

The point-charge model gives +2.443 eV for the images. Beyond 4.87 Å the 68 far atoms' potentials differ from the model's by +0.046 V, with a scatter of 0.244 V. So E_corr = 2.443 − (+5)(0.046) = +2.212 eV.

E_defect − E_perfect = −1603.9670 − (−1582.2217) = −21.745 eV.

With the second sampling of k the same atoms gave this.

```
   1 F= -.16040048E+04 E0= -.16040048E+04  d E =-.943788E-13  mag=     3.0000
```

There the difference is −1604.0048 − (−1582.2639) = −21.741 eV. The error bar is √(0.004² + 1.219² + 0.006²), which is rounded to 1.22 eV.

Against the pure elements, with E_F = 0, E_f = −21.745 + (2.212) − (−14.159) + (+5)(0.288) = −3.93 ± 1.22 eV. It becomes −3.93 − (−2.58) = −1.35 eV when fixed by the rival phases.

##### Charge +4, started with one Se reduced by two

VASP printed this energy after each step of the relaxation, in eV, and then these last iterations.

```
   1 F= -.15995249E+04 E0= -.15995239E+04  d E =-.210385E-02  mag=     0.0000
   1 F= -.16021120E+04 E0= -.16021120E+04  d E =-.160211E+04  mag=    -0.0000
   2 F= -.16024382E+04 E0= -.16024382E+04  d E =-.160244E+04  mag=     0.0000
   3 F= -.16025613E+04 E0= -.16025613E+04  d E =-.160256E+04  mag=    -0.0000
   4 F= -.16020332E+04 E0= -.16020332E+04  d E =-.160203E+04  mag=    -0.0000
   5 F= -.16030274E+04 E0= -.16030274E+04  d E =-.160303E+04  mag=    -0.0000
   6 F= -.16026047E+04 E0= -.16026047E+04  d E =-.160260E+04  mag=    -0.0000
   7 F= -.16030367E+04 E0= -.16030367E+04  d E =-.160304E+04  mag=    -0.0000
   8 F= -.16030174E+04 E0= -.16030174E+04  d E =-.160302E+04  mag=    -0.0000
   9 F= -.16028829E+04 E0= -.16028829E+04  d E =-.160288E+04  mag=    -0.0000
  10 F= -.16031874E+04 E0= -.16031874E+04  d E =-.160319E+04  mag=    -0.0000
  11 F= -.16031173E+04 E0= -.16031173E+04  d E =-.160312E+04  mag=    -0.0000
  12 F= -.16032398E+04 E0= -.16032398E+04  d E =-.160324E+04  mag=    -0.0000
  13 F= -.16032086E+04 E0= -.16032086E+04  d E =-.160321E+04  mag=    -0.0000
  14 F= -.16032477E+04 E0= -.16032477E+04  d E =-.160325E+04  mag=    -0.0000
  15 F= -.16032416E+04 E0= -.16032416E+04  d E =-.160324E+04  mag=    -0.0000
  16 F= -.16032527E+04 E0= -.16032527E+04  d E =-.160325E+04  mag=    -0.0000
  17 F= -.16032422E+04 E0= -.16032422E+04  d E =-.160324E+04  mag=    -0.0000
  18 F= -.16032544E+04 E0= -.16032544E+04  d E =-.160325E+04  mag=    -0.0000
  19 F= -.16032405E+04 E0= -.16032405E+04  d E =-.160324E+04  mag=    -0.0000
  20 F= -.16032554E+04 E0= -.16032554E+04  d E =-.160326E+04  mag=    -0.0000
  21 F= -.16032395E+04 E0= -.16032395E+04  d E =-.160324E+04  mag=    -0.0000
  22 F= -.16032558E+04 E0= -.16032558E+04  d E =-.160326E+04  mag=    -0.0000
  23 F= -.16032383E+04 E0= -.16032383E+04  d E =-.160324E+04  mag=    -0.0000
   1 F= -.16032391E+04 E0= -.16032391E+04  d E =-.532452E-23  mag=    -0.0000
   1 F= -.16032568E+04 E0= -.16032568E+04  d E =-.237972E-28  mag=    -0.0000

       N       E                     dE             d eps       ncg     rms          rms(c)
DAV:   1    -0.160325679483E+04   -0.16033E+04   -0.19094E-04   832   0.255E-02    0.805E-03
DAV:   2    -0.160325680004E+04   -0.52045E-05   -0.44395E-05   832   0.117E-02    0.104E-02
DAV:   3    -0.160325680226E+04   -0.22237E-05   -0.17580E-05   784   0.611E-03
   1 F= -.16032568E+04 E0= -.16032568E+04  d E =-.237972E-28  mag=    -0.0000

  free  energy   TOTEN  =     -1603.25680226 eV
  energy  without entropy=    -1603.25680226  energy(sigma->0) =    -1603.25680226
```

It has 2 electrons more than the nominal charges would give. It started from the atoms of charge +5, with that cation's neighbours pushed out. In 26 steps F fell by 3.73 eV, E0 ended at −1603.2568 eV, and the largest force ended at 0.073 eV/Å. The cell's moment is 0.00 μB, against 0.00 without the defect. The relaxation and the second sampling of k took 133 min of wall time on 16 CPU cores.

Its atoms are O 1 to 76, Se 77 to 89 and Ta 90 to 105. These are the relaxed atoms nearest to the defect, and any others that moved far, with the moments that VASP found in their spheres.

| Atom | From the defect (Å) | Offset x, y, z (Å) | Moved (Å) | Moment (μB) |
|---|---|---|---|---|
| Se89 (the defect's) | 0.00 | 0.00 0.00 0.00 |  | 0.00 |
| O57 | 1.74 | −0.89 0.46 1.42 | 0.28 | −0.01 |
| O29 | 1.76 | 0.63 1.51 −0.66 | 0.20 | 0.00 |
| O74 | 1.77 | −1.49 0.20 −0.93 | 0.28 | 0.00 |
| O1 | 2.69 | 0.38 −2.41 1.14 | 0.13 | 0.00 |
| O14 | 2.70 | 2.47 −0.95 0.54 | 0.05 | 0.00 |
| O31 | 2.86 | 1.81 −0.75 −2.08 | 0.26 | −0.82 |
| O40 | 2.95 | −2.13 −2.02 0.35 | 0.07 | 0.00 |
| Ta98 | 2.98 | −2.87 −0.33 0.76 | 0.36 | 0.00 |
| Ta97 | 3.03 | −0.98 1.83 −2.20 | 0.42 | 0.00 |
| O18 | 3.13 | 1.24 2.10 1.96 | 0.09 | 0.00 |
| Se79 | 3.33 | 2.01 −2.53 0.82 | 0.09 | 0.00 |
| O26 | 3.37 | −0.28 −3.04 −1.42 | 0.10 | 0.00 |
| O60 | 3.42 | −1.66 2.94 −0.55 | 0.09 | 0.00 |

VASP's levels round the last filled one were these, in eV.

```
 spin component 1
 k-point     1 :       0.2300    0.3120    0.2920
  band No.  band energies     occupation
    348       0.2606      1.00000
    349       0.2998      1.00000
    350       0.3643      1.00000
    351       0.3742      1.00000
    352       0.5418      1.00000
    353       0.5862      1.00000
    354       2.8955      0.00000
    355       3.0936      0.00000
    356       3.2409      0.00000
    357       3.3407      0.00000
    358       3.9052      0.00000
    359       4.1244      0.00000
 spin component 2
 k-point     1 :       0.2300    0.3120    0.2920
  band No.  band energies     occupation
    348       0.2365      1.00000
    349       0.2605      1.00000
    350       0.2919      1.00000
    351       0.3208      1.00000
    352       0.5123      1.00000
    353       0.5649      1.00000
    354       3.1952      0.00000
    355       3.3041      0.00000
    356       3.3844      0.00000
    357       3.4085      0.00000
    358       3.8397      0.00000
    359       4.1168      0.00000
```

The mean potential at the atoms differs from the perfect cell's so that −0.073 eV is added to each, and the perfect cell's highest filled level, 0.239 eV, is taken away. The shares are from VASP's projections on the atoms.

| Spin | Band | Level (eV) | Filling | Atoms spanned | Largest shares |
|---|---|---|---|---|---|
| up | 352 | 0.23 | 1.00 | 14.9 | O70 18%, Se86 9%, O65 8% |
| up | 353 | 0.27 | 1.00 | 14.7 | O32 18%, O27 10%, Se80 9% |
| up | 354 | 2.58 | 0.00 | 2.6 | O35 45%, O31 42%, Se89 4% |
| down | 352 | 0.20 | 1.00 | 10.2 | O70 23%, Se86 12%, O65 10% |
| down | 353 | 0.25 | 1.00 | 10.6 | O32 22%, Se80 12%, O27 12% |
| down | 354 | 2.88 | 0.00 | 2.4 | O50 50%, O54 40% |

VASP's potentials at the atoms were these, in eV.

```
       1 -77.5015       2 -76.3466       3 -77.3108       4 -77.0620       5 -76.4620
       6 -77.8106       7 -77.3500       8 -77.6719       9 -76.6021      10 -76.8031
      11 -77.7012      12 -79.7842      13 -77.0414      14 -77.4405      15 -77.0917
      16 -79.7447      17 -76.3426      18 -77.0294      19 -76.5952      20 -77.8485
      21 -76.4770      22 -77.4591      23 -78.1060      24 -76.4604      25 -77.4104
      26 -76.8933      27 -76.6920      28 -76.8907      29 -78.4299      30 -77.5466
      31 -80.1254      32 -76.6684      33 -77.4369      34 -76.6906      35 -80.0867
      36 -76.6315      37 -76.6080      38 -76.6632      39 -77.5835      40 -76.6118
      41 -77.6868      42 -77.1041      43 -76.6405      44 -77.6426      45 -77.5200
      46 -77.2617      47 -77.2979      48 -76.6164      49 -77.9506      50 -79.8403
      51 -77.9163      52 -77.9864      53 -77.4691      54 -79.7877      55 -76.4755
      56 -76.8340      57 -78.2589      58 -77.5690      59 -76.4244      60 -77.6905
      61 -77.4035      62 -76.3472      63 -77.4014      64 -76.8876      65 -76.7420
      66 -76.6365      67 -76.8379      68 -77.6824      69 -79.8440      70 -76.6768
      71 -77.3417      72 -76.6923      73 -79.7928      74 -78.2760      75 -76.5350
      76 -76.5010      77 -63.4231      78 -63.9600      79 -64.6463      80 -62.8744
      81 -63.3723      82 -64.7698      83 -63.7259      84 -63.8099      85 -64.9087
      86 -62.8969      87 -63.3874      88 -64.8835      89 -64.5041      90 -47.2739
      91 -47.8453      92 -47.6289      93 -47.2741      94 -47.2276      95 -47.3753
      96 -47.4779      97 -48.0509      98 -47.8660      99 -47.4388     100 -48.0118
     101 -47.5884     102 -47.1795     103 -47.2549     104 -47.4582     105 -47.4064
```

The point-charge model gives +1.563 eV for the images. Beyond 4.87 Å the 68 far atoms' potentials differ from the model's by −0.050 V, with a scatter of 0.194 V. So E_corr = 1.563 − (+4)(−0.050) = +1.765 eV.

E_defect − E_perfect = −1603.2568 − (−1582.2217) = −21.035 eV.

With the second sampling of k the same atoms gave this.

```
   1 F= -.16032944E+04 E0= -.16032944E+04  d E =-.638283E-16  mag=    -0.0000
```

There the difference is −1603.2944 − (−1582.2639) = −21.031 eV. The error bar is √(0.005² + 0.774² + 0.002²), which is rounded to 0.78 eV.

Against the pure elements, with E_F = 0, E_f = −21.035 + (1.765) − (−14.159) + (+4)(0.288) = −3.96 ± 0.78 eV. It becomes −3.96 − (−2.58) = −1.38 eV when fixed by the rival phases.

Another start ended at nearly the same energy, in 173 min of wall time on 16 CPU cores.

```
1 F= -.16032576E+04 E0= -.16032576E+04  d E =-.166158E-27  mag=    -0.0000
```

##### Its transition levels

Of these states, that at +4 is lowest for every Fermi level in the gap.

#### The Se-on-Ta antisite, on site Ta4

##### Charge +1

VASP printed this energy after each step of the relaxation, in eV, and then these last iterations.

```
   1 F= -.15371592E+04 E0= -.15371581E+04  d E =-.218347E-02  mag=     0.0136
   1 F= -.15383507E+04 E0= -.15383507E+04  d E =-.153835E+04  mag=    -0.0000
   2 F= -.15374505E+04 E0= -.15374505E+04  d E =-.153745E+04  mag=    -0.0000
   3 F= -.15388184E+04 E0= -.15388184E+04  d E =-.153882E+04  mag=    -0.0000
   4 F= -.15387367E+04 E0= -.15387367E+04  d E =-.153874E+04  mag=    -0.0000
   5 F= -.15389390E+04 E0= -.15389390E+04  d E =-.153894E+04  mag=    -0.0000
   6 F= -.15389983E+04 E0= -.15389983E+04  d E =-.153900E+04  mag=    -0.0000
   7 F= -.15389744E+04 E0= -.15389744E+04  d E =-.153897E+04  mag=    -0.0000
   8 F= -.15390339E+04 E0= -.15390339E+04  d E =-.153903E+04  mag=     0.0000
   9 F= -.15390123E+04 E0= -.15390123E+04  d E =-.153901E+04  mag=    -0.0000
  10 F= -.15390430E+04 E0= -.15390430E+04  d E =-.153904E+04  mag=    -0.0000
  11 F= -.15390376E+04 E0= -.15390376E+04  d E =-.153904E+04  mag=    -0.0000
  12 F= -.15390452E+04 E0= -.15390452E+04  d E =-.153905E+04  mag=     0.0000
  13 F= -.15390406E+04 E0= -.15390406E+04  d E =-.153904E+04  mag=    -0.0000
  14 F= -.15390463E+04 E0= -.15390463E+04  d E =-.153905E+04  mag=    -0.0000
  15 F= -.15390428E+04 E0= -.15390428E+04  d E =-.153904E+04  mag=     0.0000
  16 F= -.15390468E+04 E0= -.15390468E+04  d E =-.153905E+04  mag=    -0.0000
  17 F= -.15390441E+04 E0= -.15390441E+04  d E =-.153904E+04  mag=    -0.0000
   1 F= -.15390470E+04 E0= -.15390470E+04  d E =-.241714E-45  mag=    -0.0000

       N       E                     dE             d eps       ncg     rms          rms(c)
...
DAV:   4    -0.153904898877E+04    0.47215E-01   -0.14763E-01  1832   0.114E+00    0.432E-01
DAV:   5    -0.153904942652E+04   -0.43775E-03   -0.52775E-02  1536   0.481E-01    0.362E-01
DAV:   6    -0.153904780497E+04    0.16216E-02   -0.10777E-02  1632   0.226E-01    0.193E-01
DAV:   7    -0.153904757835E+04    0.22661E-03   -0.15747E-03  1504   0.912E-02    0.153E-01
DAV:   8    -0.153904710360E+04    0.47476E-03   -0.20305E-03  1488   0.141E-01    0.723E-02
DAV:   9    -0.153904698103E+04    0.12257E-03   -0.40858E-04   816   0.585E-02
   1 F= -.15390470E+04 E0= -.15390470E+04  d E =-.241714E-45  mag=    -0.0000

  free  energy   TOTEN  =     -1539.04698103 eV
  energy  without entropy=    -1539.04698103  energy(sigma->0) =    -1539.04698103
```

At this charge every ion could keep its nominal one. It started from the perfect crystal's positions, slightly shaken. In 19 steps F fell by 1.89 eV, E0 ended at −1539.0470 eV, and the largest force ended at 0.054 eV/Å. The cell's moment is 0.00 μB, against 0.00 without the defect. The relaxation and the second sampling of k took 60 min of wall time on 16 CPU cores.

Its atoms are O 1 to 76, Se 77 to 89 and Ta 90 to 104. These are the relaxed atoms nearest to the defect, and any others that moved far, with the moments that VASP found in their spheres.

| Atom | From the defect (Å) | Offset x, y, z (Å) | Moved (Å) | Moment (μB) |
|---|---|---|---|---|
| Se80 (the defect's) | 0.00 | 0.00 0.00 0.00 | 0.10 | 0.00 |
| O9 | 1.68 | 0.58 −0.94 −1.26 | 0.14 | 0.01 |
| O17 | 1.71 | −0.97 −1.15 0.81 | 0.24 | 0.00 |
| O48 | 1.76 | 1.32 −0.02 1.17 | 0.17 | 0.00 |
| O27 | 1.87 | 0.84 1.56 −0.59 | 0.24 | 0.00 |
| O4 | 1.92 | −1.46 0.68 −1.05 | 0.27 | 0.00 |
| O3 | 2.30 | −0.94 1.54 1.43 | 0.14 | −0.01 |
| Se81 | 3.27 | 0.27 2.63 −1.93 | 0.13 | 0.00 |
| O50 | 3.36 | 2.34 −2.41 0.07 | 0.03 | 0.87 |
| O15 | 3.52 | −1.59 −2.51 −1.89 | 0.05 | 0.01 |
| Se82 | 3.54 | −3.19 1.11 −1.05 | 0.13 | 0.00 |
| Ta102 | 3.58 | 2.61 1.09 2.19 | 0.10 | 0.00 |
| O38 | 3.61 | −0.33 −0.89 3.48 | 0.08 | 0.00 |
| Ta93 | 3.62 | −1.79 −1.71 2.64 | 0.08 | 0.00 |

VASP's levels round the last filled one were these, in eV.

```
 spin component 1
 k-point     1 :       0.2300    0.3120    0.2920
  band No.  band energies     occupation
    344       0.0664      1.00000
    345       0.0690      1.00000
    346       0.1340      1.00000
    347       0.1761      1.00000
    348       0.1897      1.00000
    349       0.2455      1.00000
    350       2.2153      0.00000
    351       3.0478      0.00000
    352       3.0620      0.00000
    353       3.1185      0.00000
    354       3.1436      0.00000
    355       3.9321      0.00000
 spin component 2
 k-point     1 :       0.2300    0.3120    0.2920
  band No.  band energies     occupation
    344       0.0644      1.00000
    345       0.0856      1.00000
    346       0.1063      1.00000
    347       0.1386      1.00000
    348       0.2162      1.00000
    349       0.2736      1.00000
    350       2.1997      0.00000
    351       3.0249      0.00000
    352       3.0884      0.00000
    353       3.1013      0.00000
    354       3.1577      0.00000
    355       3.9351      0.00000
```

The mean potential at the atoms differs from the perfect cell's so that +0.035 eV is added to each, and the perfect cell's highest filled level, 0.239 eV, is taken away. The shares are from VASP's projections on the atoms.

| Spin | Band | Level (eV) | Filling | Atoms spanned | Largest shares |
|---|---|---|---|---|---|
| up | 349 | 0.04 | 1.00 | 11.4 | O51 22%, Se84 10%, O46 9% |
| up | 350 | 2.01 | 0.00 | 8.3 | Se80 25%, O27 14%, O17 12% |
| down | 349 | 0.07 | 1.00 | 13.2 | O51 20%, Se84 9%, O46 8% |
| down | 350 | 2.00 | 0.00 | 8.5 | Se80 25%, O27 14%, O17 12% |

VASP's potentials at the atoms were these, in eV.

```
       1 -77.4782       2 -76.6735       3 -77.1995       4 -77.8969       5 -76.6289
       6 -77.6391       7 -77.1893       8 -77.0828       9 -77.4807      10 -76.9996
      11 -77.8261      12 -80.1278      13 -77.1110      14 -77.4490      15 -77.1040
      16 -80.0709      17 -77.5432      18 -76.8908      19 -77.0209      20 -77.5894
      21 -76.6088      22 -77.5819      23 -77.3850      24 -76.6490      25 -77.8398
      26 -77.5248      27 -78.0805      28 -76.9169      29 -76.9378      30 -77.7306
      31 -80.1018      32 -77.2454      33 -77.3630      34 -77.3098      35 -80.0431
      36 -76.7422      37 -77.0870      38 -76.8861      39 -77.7098      40 -76.5751
      41 -77.6028      42 -77.5068      43 -76.5459      44 -77.6846      45 -77.2414
      46 -77.0539      47 -76.8587      48 -77.6920      49 -77.6761      50 -80.0607
      51 -77.0063      52 -77.4908      53 -77.0184      54 -80.0041      55 -76.7824
      56 -76.8561      57 -76.7891      58 -77.5125      59 -76.5259      60 -77.4793
      61 -77.4105      62 -76.5660      63 -77.7579      64 -77.4129      65 -77.1672
      66 -76.9303      67 -76.9421      68 -77.8557      69 -80.0810      70 -77.2462
      71 -77.5499      72 -77.1342      73 -80.0315      74 -76.6941      75 -76.9775
      76 -76.8863      77 -63.3455      78 -63.7302      79 -64.6687      80 -65.3215
      81 -63.6155      82 -64.0156      83 -64.8847      84 -63.2678      85 -63.7657
      86 -64.9187      87 -63.4249      88 -63.8861      89 -64.7659      90 -47.6138
      91 -47.6367      92 -47.9200      93 -47.6755      94 -47.6847      95 -47.9075
      96 -47.6268      97 -47.4673      98 -47.6123      99 -47.7759     100 -47.6389
     101 -47.5126     102 -47.9290     103 -47.9192     104 -47.6419
```

The point-charge model gives +0.098 eV for the images. Beyond 4.87 Å the 66 far atoms' potentials differ from the model's by +0.022 V, with a scatter of 0.076 V. So E_corr = 0.098 − (+1)(0.022) = +0.076 eV.

E_defect − E_perfect = −1539.0470 − (−1582.2217) = 43.175 eV.

With the second sampling of k the same atoms gave this.

```
   1 F= -.15390933E+04 E0= -.15390933E+04  d E =-.111255E-11  mag=    -0.0000
```

There the difference is −1539.0933 − (−1582.2639) = 43.171 eV. The error bar is √(0.004² + 0.076² + 0.002²), which is rounded to 0.08 eV.

Against the pure elements, with E_F = 0, E_f = 43.175 + (0.076) + (−48.415) − (−14.159) + (+1)(0.288) = 9.28 ± 0.08 eV. It becomes 9.28 + (−11.07) − (−2.58) = 0.80 eV when fixed by the rival phases.

##### Charge 0

VASP printed this energy after each step of the relaxation, in eV, and then these last iterations.

```
   1 F= -.15360390E+04 E0= -.15360389E+04  d E =-.172540E-03  mag=     1.0073
   1 F= -.15368875E+04 E0= -.15368875E+04  d E =-.153689E+04  mag=     0.9997
   2 F= -.15366407E+04 E0= -.15366407E+04  d E =-.153664E+04  mag=     1.0006
   3 F= -.15373319E+04 E0= -.15373319E+04  d E =-.153733E+04  mag=     1.0003
   4 F= -.15375500E+04 E0= -.15375500E+04  d E =-.153755E+04  mag=     1.0000
   5 F= -.15374544E+04 E0= -.15374544E+04  d E =-.153745E+04  mag=     1.0002
   6 F= -.15376119E+04 E0= -.15376119E+04  d E =-.153761E+04  mag=     1.0000
   7 F= -.15375710E+04 E0= -.15375710E+04  d E =-.153757E+04  mag=     1.0000
   8 F= -.15376328E+04 E0= -.15376328E+04  d E =-.153763E+04  mag=     1.0001
   9 F= -.15376212E+04 E0= -.15376212E+04  d E =-.153762E+04  mag=     1.0006
  10 F= -.15376380E+04 E0= -.15376380E+04  d E =-.153764E+04  mag=     0.9999
  11 F= -.15376269E+04 E0= -.15376269E+04  d E =-.153763E+04  mag=     0.9997
  12 F= -.15376413E+04 E0= -.15376413E+04  d E =-.153764E+04  mag=     0.9997
  13 F= -.15376339E+04 E0= -.15376339E+04  d E =-.153763E+04  mag=     1.0000
  14 F= -.15376427E+04 E0= -.15376427E+04  d E =-.153764E+04  mag=     0.9999
  15 F= -.15376383E+04 E0= -.15376383E+04  d E =-.153764E+04  mag=     1.0000
  16 F= -.15376433E+04 E0= -.15376433E+04  d E =-.153764E+04  mag=     1.0000
  17 F= -.15376416E+04 E0= -.15376416E+04  d E =-.153764E+04  mag=     1.0001
   1 F= -.15376444E+04 E0= -.15376444E+04  d E =-.351559E-14  mag=     1.0000

       N       E                     dE             d eps       ncg     rms          rms(c)
...
DAV:   3    -0.153769051968E+04    0.53915E-01   -0.38937E-02  1528   0.599E-01    0.105E+00
DAV:   4    -0.153764384160E+04    0.46678E-01   -0.20666E-01  1784   0.123E+00    0.412E-01
DAV:   5    -0.153764631436E+04   -0.24728E-02   -0.51911E-02  1504   0.475E-01    0.392E-01
DAV:   6    -0.153764489512E+04    0.14192E-02   -0.29124E-02  1600   0.346E-01    0.195E-01
DAV:   7    -0.153764464528E+04    0.24984E-03   -0.39566E-03  1464   0.134E-01    0.171E-01
DAV:   8    -0.153764444667E+04    0.19862E-03   -0.61991E-04   944   0.595E-02
   1 F= -.15376444E+04 E0= -.15376444E+04  d E =-.351559E-14  mag=     1.0000

  free  energy   TOTEN  =     -1537.64444667 eV
  energy  without entropy=    -1537.64444667  energy(sigma->0) =    -1537.64444667
```

It has 1 electron more than the nominal charges would give. It started from PET-MAD's structure, with the bonds round one or two ions bent to hold the extra charge, slightly shaken. In 19 steps F fell by 1.61 eV, E0 ended at −1537.6445 eV, and the largest force ended at 0.064 eV/Å. The cell's moment is 1.00 μB, against 0.00 without the defect. The relaxation and the second sampling of k took 58 min of wall time on 16 CPU cores.

Its atoms are O 1 to 76, Se 77 to 89 and Ta 90 to 104. These are the relaxed atoms nearest to the defect, and any others that moved far, with the moments that VASP found in their spheres.

| Atom | From the defect (Å) | Offset x, y, z (Å) | Moved (Å) | Moment (μB) |
|---|---|---|---|---|
| Se80 (the defect's) | 0.00 | 0.00 0.00 0.00 | 0.17 | 0.17 |
| O9 | 1.70 | 0.58 −0.91 −1.32 | 0.13 | 0.05 |
| O17 | 1.74 | −0.88 −1.26 0.83 | 0.23 | 0.14 |
| O48 | 1.79 | 1.41 0.04 1.10 | 0.16 | 0.07 |
| O27 | 2.15 | 0.98 1.75 −0.78 | 0.27 | 0.20 |
| O4 | 2.27 | −1.82 0.57 −1.23 | 0.22 | 0.11 |
| O3 | 2.37 | −0.91 1.65 1.44 | 0.12 | 0.01 |
| O50 | 3.32 | 2.37 −2.33 −0.02 | 0.09 | 0.87 |
| Se81 | 3.42 | 0.30 2.76 −1.98 | 0.13 | −0.01 |
| O15 | 3.50 | −1.61 −2.41 −1.97 | 0.02 | 0.01 |
| Ta93 | 3.54 | −1.81 −1.60 2.59 | 0.07 | 0.00 |
| O38 | 3.55 | −0.37 −0.75 3.45 | 0.06 | 0.00 |
| Ta102 | 3.57 | 2.60 1.19 2.13 | 0.10 | 0.00 |
| Ta92 | 3.64 | 0.14 −2.12 −2.95 | 0.03 | 0.00 |

VASP's levels round the last filled one were these, in eV.

```
 spin component 1
 k-point     1 :       0.2300    0.3120    0.2920
  band No.  band energies     occupation
    345       0.0824      1.00000
    346       0.1170      1.00000
    347       0.1716      1.00000
    348       0.2232      1.00000
    349       0.2634      1.00000
    350       0.8366      1.00000
    351       2.9436      0.00000
    352       3.0131      0.00000
    353       3.0342      0.00000
    354       3.0926      0.00000
    355       3.9502      0.00000
    356       4.0517      0.00000
 spin component 2
 k-point     1 :       0.2300    0.3120    0.2920
  band No.  band energies     occupation
    344       0.0630      1.00000
    345       0.0868      1.00000
    346       0.1708      1.00000
    347       0.2060      1.00000
    348       0.2484      1.00000
    349       0.3246      1.00000
    350       1.5438      0.00000
    351       2.9850      0.00000
    352       3.0235      0.00000
    353       3.0625      0.00000
    354       3.1078      0.00000
    355       3.9552      0.00000
```

The mean potential at the atoms differs from the perfect cell's so that +0.007 eV is added to each, and the perfect cell's highest filled level, 0.239 eV, is taken away. The shares are from VASP's projections on the atoms.

| Spin | Band | Level (eV) | Filling | Atoms spanned | Largest shares |
|---|---|---|---|---|---|
| up | 350 | 0.61 | 1.00 | 10.7 | Se80 18%, O4 14%, O27 12% |
| up | 351 | 2.71 | 0.00 | 2.3 | O69 49%, O73 45% |
| down | 349 | 0.09 | 1.00 | 20.2 | O4 11%, O34 7%, O27 7% |
| down | 350 | 1.31 | 0.00 | 8.6 | Se80 21%, O27 18%, O17 13% |

E_defect − E_perfect = −1537.6445 − (−1582.2217) = 44.577 eV.

With the second sampling of k the same atoms gave this.

```
   1 F= -.15376848E+04 E0= -.15376848E+04  d E =-.328093E-14  mag=     1.0000
```

There the difference is −1537.6848 − (−1582.2639) = 44.579 eV. The error bar is √(0.002² + 0.003²), which is rounded to 0.01 eV.

Against the pure elements, with E_F = 0, E_f = 44.577 + (−48.415) − (−14.159) = 10.32 ± 0.01 eV. It becomes 10.32 + (−11.07) − (−2.58) = 1.83 eV when fixed by the rival phases.

##### Charge −1, started with one Se reduced by two

VASP printed this energy after each step of the relaxation, in eV, and then these last iterations.

```
   1 F= -.15330866E+04 E0= -.15330866E+04  d E =-.142468E-18  mag=    -0.0000
   1 F= -.15357499E+04 E0= -.15357499E+04  d E =-.153575E+04  mag=    -0.0000
   2 F= -.15351276E+04 E0= -.15351276E+04  d E =-.153513E+04  mag=    -0.0000
   3 F= -.15360710E+04 E0= -.15360710E+04  d E =-.153607E+04  mag=    -0.0000
   4 F= -.15362162E+04 E0= -.15362162E+04  d E =-.153622E+04  mag=    -0.0000
   5 F= -.15362558E+04 E0= -.15362558E+04  d E =-.153626E+04  mag=    -0.0000
   6 F= -.15362428E+04 E0= -.15362428E+04  d E =-.153624E+04  mag=    -0.0000
   7 F= -.15363576E+04 E0= -.15363576E+04  d E =-.153636E+04  mag=    -0.0000
   8 F= -.15363462E+04 E0= -.15363462E+04  d E =-.153635E+04  mag=    -0.0000
   9 F= -.15364248E+04 E0= -.15364248E+04  d E =-.153642E+04  mag=    -0.0000
  10 F= -.15363677E+04 E0= -.15363677E+04  d E =-.153637E+04  mag=     0.0000
  11 F= -.15364905E+04 E0= -.15364905E+04  d E =-.153649E+04  mag=    -0.0000
  12 F= -.15364590E+04 E0= -.15364590E+04  d E =-.153646E+04  mag=     0.0000
  13 F= -.15365108E+04 E0= -.15365108E+04  d E =-.153651E+04  mag=    -0.0000
  14 F= -.15364976E+04 E0= -.15364976E+04  d E =-.153650E+04  mag=     0.0000
  15 F= -.15365158E+04 E0= -.15365158E+04  d E =-.153652E+04  mag=     0.0000
  16 F= -.15365050E+04 E0= -.15365050E+04  d E =-.153650E+04  mag=     0.0000
  17 F= -.15365177E+04 E0= -.15365177E+04  d E =-.153652E+04  mag=     0.0000
  18 F= -.15365119E+04 E0= -.15365119E+04  d E =-.153651E+04  mag=    -0.0000
  19 F= -.15365180E+04 E0= -.15365180E+04  d E =-.153652E+04  mag=     0.0000
  20 F= -.15365129E+04 E0= -.15365129E+04  d E =-.153651E+04  mag=     0.0000
  21 F= -.15365183E+04 E0= -.15365183E+04  d E =-.153652E+04  mag=     0.0000
  22 F= -.15365152E+04 E0= -.15365152E+04  d E =-.153652E+04  mag=     0.0000
   1 F= -.15365151E+04 E0= -.15365151E+04  d E =-.470364E-49  mag=     0.0000

       N       E                     dE             d eps       ncg     rms          rms(c)
DAV:   1    -0.153651520476E+04   -0.15365E+04   -0.10545E-03  1256   0.104E-01    0.471E-02
DAV:   2    -0.153651517448E+04    0.30289E-04   -0.26842E-04   800   0.397E-02    0.432E-02
DAV:   3    -0.153651513662E+04    0.37858E-04   -0.20831E-04   752   0.333E-02    0.188E-02
DAV:   4    -0.153651513451E+04    0.21064E-05   -0.71489E-05   752   0.187E-02
   1 F= -.15365151E+04 E0= -.15365151E+04  d E =-.470364E-49  mag=     0.0000

  free  energy   TOTEN  =     -1536.51513451 eV
  energy  without entropy=    -1536.51513451  energy(sigma->0) =    -1536.51513451
```

It has 2 electrons more than the nominal charges would give. It started from the atoms of charge 0, with that cation's neighbours pushed out. In 24 steps F fell by 3.43 eV, E0 ended at −1536.5151 eV, and the largest force ended at 0.112 eV/Å. The cell's moment is 0.00 μB, against 0.00 without the defect. The relaxation and the second sampling of k took 32 min of wall time on 16 CPU cores.

Its atoms are O 1 to 76, Se 77 to 89 and Ta 90 to 104. These are the relaxed atoms nearest to the defect, and any others that moved far, with the moments that VASP found in their spheres.

| Atom | From the defect (Å) | Offset x, y, z (Å) | Moved (Å) | Moment (μB) |
|---|---|---|---|---|
| Se80 (the defect's) | 0.00 | 0.00 0.00 0.00 | 0.23 | 0.00 |
| O9 | 1.73 | 0.61 −0.93 −1.33 | 0.18 | 0.01 |
| O17 | 1.74 | −0.82 −1.29 0.83 | 0.29 | 0.00 |
| O48 | 1.84 | 1.47 0.06 1.11 | 0.19 | 0.00 |
| O3 | 2.40 | −0.86 1.71 1.46 | 0.14 | −0.01 |
| O27 | 2.45 | 1.28 1.89 −0.90 | 0.54 | 0.00 |
| O4 | 2.49 | −2.01 0.54 −1.38 | 0.46 | 0.00 |
| O50 | 3.33 | 2.41 −2.30 −0.04 | 0.13 | 0.86 |
| O15 | 3.48 | −1.59 −2.35 −2.01 | 0.01 | 0.01 |
| Ta93 | 3.48 | −1.79 −1.55 2.56 | 0.07 | 0.00 |
| Se81 | 3.48 | 0.42 2.86 −1.94 | 0.21 | 0.00 |
| O38 | 3.51 | −0.37 −0.67 3.43 | 0.08 | 0.00 |
| Ta102 | 3.58 | 2.61 1.23 2.12 | 0.10 | 0.00 |
| Ta92 | 3.61 | 0.17 −2.06 −2.95 | 0.04 | 0.00 |

VASP's levels round the last filled one were these, in eV.

```
 spin component 1
 k-point     1 :       0.2300    0.3120    0.2920
  band No.  band energies     occupation
    345       0.1287      1.00000
    346       0.1910      1.00000
    347       0.2712      1.00000
    348       0.3993      1.00000
    349       0.4557      1.00000
    350       0.8982      1.00000
    351       2.8470      0.00000
    352       2.9379      0.00000
    353       3.0015      0.00000
    354       3.0638      0.00000
    355       3.9507      0.00000
    356       4.0398      0.00000
 spin component 2
 k-point     1 :       0.2300    0.3120    0.2920
  band No.  band energies     occupation
    345       0.1427      1.00000
    346       0.1997      1.00000
    347       0.2598      1.00000
    348       0.3930      1.00000
    349       0.4420      1.00000
    350       0.9005      1.00000
    351       2.9429      0.00000
    352       2.9478      0.00000
    353       3.0151      0.00000
    354       3.0520      0.00000
    355       3.9491      0.00000
    356       4.0376      0.00000
```

The mean potential at the atoms differs from the perfect cell's so that −0.023 eV is added to each, and the perfect cell's highest filled level, 0.239 eV, is taken away. The shares are from VASP's projections on the atoms.

| Spin | Band | Level (eV) | Filling | Atoms spanned | Largest shares |
|---|---|---|---|---|---|
| up | 348 | 0.14 | 1.00 | 13 | O27 22%, O34 9%, O4 8% |
| up | 349 | 0.19 | 1.00 | 11 | O27 18%, O32 17%, Se81 12% |
| up | 350 | 0.64 | 1.00 | 11 | O4 19%, O27 15%, Se80 11% |
| up | 351 | 2.59 | 0.00 | 2.2 | O69 49%, O73 45% |
| down | 348 | 0.13 | 1.00 | 13.8 | O27 20%, O4 11%, O34 8% |
| down | 349 | 0.18 | 1.00 | 10 | O27 20%, O32 17%, Se81 12% |
| down | 350 | 0.64 | 1.00 | 11 | O4 19%, O27 15%, Se80 11% |
| down | 351 | 2.68 | 0.00 | 4.4 | O50 28%, O54 26%, O12 21% |

VASP's potentials at the atoms were these, in eV.

```
       1 -77.3756       2 -76.5545       3 -76.8438       4 -76.3214       5 -76.6110
       6 -77.8474       7 -77.3648       8 -77.2275       9 -77.2869      10 -76.8837
      11 -77.9200      12 -80.1921      13 -77.1679      14 -77.3290      15 -77.2149
      16 -80.1383      17 -77.2155      18 -77.0056      19 -76.9139      20 -77.6961
      21 -76.6101      22 -77.6326      23 -77.5401      24 -76.6286      25 -77.3515
      26 -76.9276      27 -76.3283      28 -76.9741      29 -77.0704      30 -77.4812
      31 -80.1372      32 -76.8361      33 -77.5486      34 -76.7390      35 -80.0891
      36 -76.8057      37 -76.6985      38 -76.8567      39 -77.5915      40 -76.5527
      41 -77.5829      42 -77.2628      43 -76.5918      44 -77.7841      45 -77.3791
      46 -77.1970      47 -76.9180      48 -77.3276      49 -77.8942      50 -80.1875
      51 -77.1779      52 -77.5290      53 -77.1748      54 -80.1208      55 -76.6524
      56 -76.9852      57 -76.8762      58 -77.6954      59 -76.6119      60 -77.6854
      61 -77.5529      62 -76.5371      63 -77.7331      64 -77.2711      65 -77.0610
      66 -76.9058      67 -77.0634      68 -77.7942      69 -80.2907      70 -77.1501
      71 -77.5500      72 -77.0473      73 -80.2348      74 -76.8246      75 -76.8663
      76 -76.8015      77 -63.4942      78 -63.9379      79 -64.4349      80 -63.5295
      81 -62.8774      82 -63.0874      83 -64.9847      84 -63.4501      85 -63.9321
      86 -64.9054      87 -63.3752      88 -63.7807      89 -64.9815      90 -47.6000
      91 -47.6863      92 -47.9892      93 -47.6079      94 -47.5990      95 -47.6677
      96 -47.6891      97 -47.5422      98 -47.6953      99 -47.8775     100 -47.5747
     101 -47.4423     102 -47.7302     103 -47.7430     104 -47.6956
```

The point-charge model gives +0.098 eV for the images. Beyond 4.87 Å the 68 far atoms' potentials differ from the model's by −0.014 V, with a scatter of 0.091 V. So E_corr = 0.098 − (−1)(−0.014) = +0.084 eV.

E_defect − E_perfect = −1536.5151 − (−1582.2217) = 45.707 eV.

With the second sampling of k the same atoms gave this.

```
   1 F= -.15365555E+04 E0= -.15365555E+04  d E =-.109523E-52  mag=    -0.0000
```

There the difference is −1536.5555 − (−1582.2639) = 45.708 eV. The error bar is √(0.002² + 0.091² + 0.009²), which is rounded to 0.09 eV.

Against the pure elements, with E_F = 0, E_f = 45.707 + (0.084) + (−48.415) − (−14.159) + (−1)(0.288) = 11.25 ± 0.09 eV. It becomes 11.25 + (−11.07) − (−2.58) = 2.76 eV when fixed by the rival phases.

Another start ended at nearly the same energy, in 67 min of wall time on 16 CPU cores.

```
1 F= -.15365127E+04 E0= -.15365127E+04  d E =-.496202E-50  mag=    -0.0000
```

##### Its transition levels

Its lowest states cross where E_F = (11.25 − (9.28))/2 = 0.98 eV, from +1 to −1.

#### The O vacancy, on site O12

##### Charge +2

VASP printed this energy after each step of the relaxation, in eV, and then these last iterations.

```
   1 F= -.15744055E+04 E0= -.15743992E+04  d E =-.125849E-01  mag=     1.0457
   1 F= -.15740108E+04 E0= -.15740042E+04  d E =-.157401E+04  mag=     1.0957
   2 F= -.15745840E+04 E0= -.15745776E+04  d E =-.157458E+04  mag=     1.0724
   3 F= -.15746343E+04 E0= -.15746282E+04  d E =-.157463E+04  mag=     1.0243
   4 F= -.15746261E+04 E0= -.15746208E+04  d E =-.157463E+04  mag=     0.7356
   5 F= -.15733107E+04 E0= -.15733097E+04  d E =-.157331E+04  mag=     0.0678
   6 F= -.15747008E+04 E0= -.15746961E+04  d E =-.157470E+04  mag=     0.3560
   7 F= -.15746064E+04 E0= -.15746025E+04  d E =-.157461E+04  mag=     0.2530
   8 F= -.15746413E+04 E0= -.15746381E+04  d E =-.157464E+04  mag=     0.1099
   9 F= -.15747167E+04 E0= -.15747136E+04  d E =-.157472E+04  mag=     0.2628
  10 F= -.15747672E+04 E0= -.15747653E+04  d E =-.157477E+04  mag=     0.1420
  11 F= -.15748232E+04 E0= -.15748232E+04  d E =-.157482E+04  mag=    -0.0000
  12 F= -.15748283E+04 E0= -.15748283E+04  d E =-.157483E+04  mag=     0.0000
  13 F= -.15748435E+04 E0= -.15748435E+04  d E =-.157484E+04  mag=     0.0000
  14 F= -.15748575E+04 E0= -.15748575E+04  d E =-.157486E+04  mag=     0.0000
  15 F= -.15748750E+04 E0= -.15748750E+04  d E =-.157487E+04  mag=    -0.0000
  16 F= -.15748774E+04 E0= -.15748774E+04  d E =-.157488E+04  mag=     0.0000
  17 F= -.15748896E+04 E0= -.15748896E+04  d E =-.157489E+04  mag=     0.0000
  18 F= -.15748908E+04 E0= -.15748908E+04  d E =-.157489E+04  mag=     0.0000
  19 F= -.15748985E+04 E0= -.15748985E+04  d E =-.157490E+04  mag=     0.0000
  20 F= -.15748994E+04 E0= -.15748994E+04  d E =-.157490E+04  mag=    -0.0000
  21 F= -.15749036E+04 E0= -.15749036E+04  d E =-.157490E+04  mag=    -0.0000
  22 F= -.15749026E+04 E0= -.15749026E+04  d E =-.157490E+04  mag=    -0.0000
  23 F= -.15749041E+04 E0= -.15749041E+04  d E =-.157490E+04  mag=     0.0000
  24 F= -.15748940E+04 E0= -.15748940E+04  d E =-.157489E+04  mag=    -0.0000
  25 F= -.15749009E+04 E0= -.15749009E+04  d E =-.157490E+04  mag=    -0.0000
  26 F= -.15749023E+04 E0= -.15749023E+04  d E =-.157490E+04  mag=     0.0000
   1 F= -.15749037E+04 E0= -.15749037E+04  d E =-.559486E-25  mag=     0.0000

       N       E                     dE             d eps       ncg     rms          rms(c)
DAV:   1    -0.157490365839E+04   -0.15749E+04   -0.22061E-04   776   0.237E-02    0.263E-02
DAV:   2    -0.157490366022E+04   -0.18256E-05   -0.25149E-05   768   0.859E-03    0.259E-02
DAV:   3    -0.157490366035E+04   -0.12969E-06   -0.64343E-06   768   0.395E-03
   1 F= -.15749037E+04 E0= -.15749037E+04  d E =-.559486E-25  mag=     0.0000

  free  energy   TOTEN  =     -1574.90366035 eV
  energy  without entropy=    -1574.90366035  energy(sigma->0) =    -1574.90366035
```

At this charge every ion could keep its nominal one. It started from the perfect crystal's positions, slightly shaken. In 28 steps F fell by 0.50 eV, E0 ended at −1574.9037 eV, and the largest force ended at 0.183 eV/Å. The cell's moment is 0.00 μB, against 0.00 without the defect. The relaxation and the second sampling of k took 148 min of wall time on 16 CPU cores.

Its atoms are O 1 to 75, Se 76 to 87 and Ta 88 to 103. These are the relaxed atoms nearest to the defect, and any others that moved far, with the moments that VASP found in their spheres.

| Atom | From the defect (Å) | Offset x, y, z (Å) | Moved (Å) | Moment (μB) |
|---|---|---|---|---|
| O15 | 1.23 | 0.97 0.61 −0.45 | 0.28 | 1.60 |
| O32 | 2.42 | 0.86 −0.14 2.25 | 0.24 | 0.03 |
| O46 | 2.61 | −1.72 1.34 −1.44 | 0.07 | 0.02 |
| O6 | 2.76 | −1.32 −1.37 −1.99 | 0.06 | 0.01 |
| O10 | 2.80 | −0.84 2.42 1.13 | 0.05 | 0.01 |
| Se76 | 2.98 | 1.89 −1.23 −1.95 | 0.12 | 0.13 |
| O7 | 3.03 | −1.95 −2.28 0.41 | 0.01 | 0.00 |
| O59 | 3.07 | 0.65 −2.66 1.39 | 0.11 | 0.00 |
| Se87 | 3.15 | 0.34 −1.66 2.65 | 0.07 | 0.00 |
| O8 | 3.30 | 2.38 −2.19 −0.66 | 0.11 | 0.13 |
| Ta99 | 3.37 | −2.36 2.40 −0.05 | 0.06 | 0.00 |
| Se77 | 3.51 | −1.69 −2.85 −1.16 | 0.04 | 0.00 |
| O57 | 3.57 | −1.28 −1.54 2.95 | 0.03 | 0.00 |
| O22 | 3.57 | −0.08 −3.40 −1.10 | 0.02 | 0.00 |

VASP's levels round the last filled one were these, in eV.

```
 spin component 1
 k-point     1 :       0.2300    0.3120    0.2920
  band No.  band energies     occupation
    343      -0.1050      1.00000
    344      -0.0865      1.00000
    345      -0.0319      1.00000
    346       0.0251      1.00000
    347       0.0817      1.00000
    348       0.1368      1.00000
    349       0.4918      0.00000
    350       2.9400      0.00000
    351       3.0103      0.00000
    352       3.0428      0.00000
    353       3.1279      0.00000
    354       3.9130      0.00000
 spin component 2
 k-point     1 :       0.2300    0.3120    0.2920
  band No.  band energies     occupation
    343      -0.0543      1.00000
    344      -0.0216      1.00000
    345       0.0189      1.00000
    346       0.0399      1.00000
    347       0.1004      1.00000
    348       0.1727      1.00000
    349       0.6486      0.00000
    350       1.2820      0.00000
    351       1.3564      0.00000
    352       2.9370      0.00000
    353       3.0300      0.00000
    354       3.9140      0.00000
```

The mean potential at the atoms differs from the perfect cell's so that +0.114 eV is added to each, and the perfect cell's highest filled level, 0.239 eV, is taken away. The shares are from VASP's projections on the atoms.

| Spin | Band | Level (eV) | Filling | Atoms spanned | Largest shares |
|---|---|---|---|---|---|
| up | 348 | 0.01 | 1.00 | 16.2 | O50 18%, Se82 8%, O52 7% |
| up | 349 | 0.37 | 0.00 | 6.6 | O31 25%, Se79 20%, O26 16% |
| down | 348 | 0.05 | 1.00 | 13.2 | O50 17%, O68 12%, O72 10% |
| down | 349 | 0.52 | 0.00 | 7.1 | O12 22%, Se76 18%, O15 18% |
| down | 350 | 1.16 | 0.00 | 1.5 | O15 82%, O8 3%, Se76 3% |
| down | 351 | 1.23 | 0.00 | 1.3 | O15 86%, O14 5% |

VASP's potentials at the atoms were these, in eV.

```
       1 -77.6174       2 -76.6236       3 -77.6830       4 -77.5780       5 -76.5802
       6 -77.7224       7 -77.4023       8 -77.7339       9 -77.0542      10 -77.1019
      11 -77.8995      12 -77.9574      13 -77.6208      14 -77.7238      15 -79.3640
      16 -76.9672      17 -76.9152      18 -77.0585      19 -77.6162      20 -76.5708
      21 -77.6199      22 -77.5099      23 -76.5560      24 -77.8189      25 -77.4587
      26 -77.8815      27 -76.9213      28 -77.0300      29 -77.8718      30 -80.2043
      31 -78.1024      32 -77.6226      33 -77.7753      34 -80.1462      35 -76.9297
      36 -77.1884      37 -76.8739      38 -77.6456      39 -76.6065      40 -77.5973
      41 -77.5265      42 -76.6080      43 -77.8479      44 -77.3432      45 -77.1868
      46 -76.9645      47 -77.0747      48 -77.8154      49 -80.1939      50 -77.1224
      51 -77.5162      52 -77.1404      53 -80.1459      54 -76.9794      55 -77.1783
      56 -76.8623      57 -77.6081      58 -76.6164      59 -77.6080      60 -77.5289
      61 -76.6120      62 -77.8593      63 -77.3567      64 -77.2075      65 -77.0679
      66 -77.0411      67 -77.8846      68 -80.0946      69 -77.2197      70 -77.6176
      71 -77.1638      72 -80.0461      73 -76.8976      74 -76.9491      75 -77.0484
      76 -64.1357      77 -63.8538      78 -64.9434      79 -64.1779      80 -63.9397
      81 -64.9284      82 -63.3760      83 -63.8872      84 -64.8927      85 -63.4013
      86 -63.8974      87 -64.9062      88 -47.5388      89 -47.6009      90 -47.9370
      91 -47.7546      92 -47.4987      93 -47.6951      94 -47.8589      95 -47.6762
      96 -47.5406      97 -47.7332      98 -47.8504      99 -47.7404     100 -47.5393
     101 -47.6693     102 -47.9290     103 -47.7753
```

The point-charge model gives +0.391 eV for the images. Beyond 4.87 Å the 69 far atoms' potentials differ from the model's by +0.177 V, with a scatter of 0.206 V. So E_corr = 0.391 − (+2)(0.177) = +0.037 eV.

E_defect − E_perfect = −1574.9037 − (−1582.2217) = 7.318 eV.

With the second sampling of k the same atoms gave this.

```
   1 F= -.15749421E+04 E0= -.15749421E+04  d E =-.186178E-11  mag=     0.0000
```

There the difference is −1574.9421 − (−1582.2639) = 7.322 eV. The error bar is √(0.004² + 0.411² + 0.006²), which is rounded to 0.41 eV.

Against the pure elements, with E_F = 0, E_f = 7.318 + (0.037) + (−5.676) + (+2)(0.288) = 2.26 ± 0.41 eV. It becomes 2.26 + (0.02) = 2.28 eV when fixed by the rival phases.

##### Charge +1, from the atoms of charge 0

VASP printed this energy after each step of the relaxation, in eV, and then these last iterations.

```
   1 F= -.15766374E+04 E0= -.15766318E+04  d E =-.113744E-01  mag=    -1.6593
   1 F= -.15765520E+04 E0= -.15765472E+04  d E =-.157655E+04  mag=    -1.6030
   2 F= -.15767132E+04 E0= -.15767079E+04  d E =-.157671E+04  mag=    -1.6049
   3 F= -.15765729E+04 E0= -.15765727E+04  d E =-.157657E+04  mag=    -1.1704
   4 F= -.15767433E+04 E0= -.15767404E+04  d E =-.157674E+04  mag=    -1.3617
   5 F= -.15767122E+04 E0= -.15767082E+04  d E =-.157671E+04  mag=    -1.5733
   6 F= -.15767640E+04 E0= -.15767640E+04  d E =-.157676E+04  mag=    -1.0879
   7 F= -.15767866E+04 E0= -.15767866E+04  d E =-.157679E+04  mag=    -1.0809
   8 F= -.15767769E+04 E0= -.15767729E+04  d E =-.157678E+04  mag=    -0.9785
   1 F= -.15767841E+04 E0= -.15767841E+04  d E =-.677565E-06  mag=    -1.0005
   1 F= -.15767821E+04 E0= -.15767821E+04  d E =-.910909E-11  mag=    -0.9925
   1 F= -.15767905E+04 E0= -.15767905E+04  d E =-.318445E-21  mag=    -1.0000
   1 F= -.15767868E+04 E0= -.15767868E+04  d E =-.165387E-12  mag=    -1.0000
   1 F= -.15767958E+04 E0= -.15767958E+04  d E =-.212360E-13  mag=    -0.9991
   1 F= -.15767924E+04 E0= -.15767924E+04  d E =-.745800E-22  mag=    -0.9993
   1 F= -.15767975E+04 E0= -.15767975E+04  d E =-.753862E-21  mag=    -1.0000
   1 F= -.15767933E+04 E0= -.15767933E+04  d E =-.546843E-13  mag=    -1.0000
   1 F= -.15767985E+04 E0= -.15767985E+04  d E =-.906183E-17  mag=    -1.0000
   1 F= -.15767867E+04 E0= -.15767867E+04  d E =-.103967E-25  mag=    -1.0006
   1 F= -.15767992E+04 E0= -.15767992E+04  d E =-.458635E-19  mag=    -1.0000

       N       E                     dE             d eps       ncg     rms          rms(c)
...
DAV:   7    -0.157680487118E+04    0.92534E-03   -0.13017E-02  1632   0.245E-01    0.320E-01
DAV:   8    -0.157680220143E+04    0.26698E-02   -0.17409E-02  2024   0.402E-01    0.291E-01
DAV:   9    -0.157679985868E+04    0.23428E-02   -0.47577E-03  1560   0.187E-01    0.168E-01
DAV:  10    -0.157679951775E+04    0.34094E-03   -0.53738E-03  1440   0.154E-01    0.835E-02
DAV:  11    -0.157679929401E+04    0.22374E-03   -0.64093E-04   960   0.904E-02    0.606E-02
DAV:  12    -0.157679923716E+04    0.56848E-04   -0.14567E-03  1376   0.984E-02
   1 F= -.15767992E+04 E0= -.15767992E+04  d E =-.458635E-19  mag=    -1.0000

  free  energy   TOTEN  =     -1576.79923716 eV
  energy  without entropy=    -1576.79923716  energy(sigma->0) =    -1576.79923716
```

It has 1 electron more than the nominal charges would give. It started from an earlier relaxed structure of charge 0, whose atoms had ended in other places. In 20 steps F fell by 0.16 eV, E0 ended at −1576.7992 eV, and the largest force ended at 0.056 eV/Å. The cell's moment is −1.00 μB, against 0.00 without the defect. The relaxation and the second sampling of k took 125 min of wall time on 16 CPU cores.

Its atoms are O 1 to 75, Se 76 to 87 and Ta 88 to 103. These are the relaxed atoms nearest to the defect, and any others that moved far, with the moments that VASP found in their spheres.

| Atom | From the defect (Å) | Offset x, y, z (Å) | Moved (Å) | Moment (μB) |
|---|---|---|---|---|
| O15 | 1.44 | 0.74 −0.11 −1.23 | 1.34 | 0.00 |
| O32 | 2.42 | 0.87 −0.13 2.26 | 0.23 | 0.00 |
| O46 | 2.70 | −1.84 1.30 −1.48 | 0.10 | 0.03 |
| O10 | 2.80 | −0.86 2.42 1.13 | 0.03 | 0.00 |
| Se76 | 2.83 | 1.97 −0.99 −1.78 | 0.40 | 0.00 |
| O6 | 3.00 | −1.59 −1.46 −2.09 | 0.24 | 0.00 |
| O59 | 3.03 | 0.67 −2.64 1.34 | 0.11 | 0.00 |
| O7 | 3.04 | −1.95 −2.31 0.36 | 0.06 | 0.00 |
| Se87 | 3.10 | 0.35 −1.66 2.59 | 0.11 | 0.00 |
| Ta99 | 3.37 | −2.39 2.37 −0.04 | 0.03 | 0.00 |
| O8 | 3.41 | 2.41 −2.27 −0.81 | 0.07 | 0.00 |
| O57 | 3.50 | −1.27 −1.53 2.88 | 0.07 | 0.00 |
| O22 | 3.55 | −0.09 −3.35 −1.19 | 0.10 | 0.00 |
| Se77 | 3.60 | −1.73 −2.92 −1.20 | 0.07 | 0.00 |
| O12 | 4.07 | 1.73 −1.68 −3.28 | 0.87 | 0.00 |

VASP's levels round the last filled one were these, in eV.

```
 spin component 1
 k-point     1 :       0.2300    0.3120    0.2920
  band No.  band energies     occupation
    343      -0.1093      1.00000
    344      -0.0897      1.00000
    345      -0.0706      1.00000
    346      -0.0092      1.00000
    347       0.1437      1.00000
    348       0.1919      1.00000
    349       2.9056      0.00000
    350       2.9862      0.00000
    351       3.0371      0.00000
    352       3.1428      0.00000
    353       3.8554      0.00000
    354       3.9427      0.00000
 spin component 2
 k-point     1 :       0.2300    0.3120    0.2920
  band No.  band energies     occupation
    344      -0.0438      1.00000
    345      -0.0061      1.00000
    346       0.0119      1.00000
    347       0.0702      1.00000
    348       0.1436      1.00000
    349       0.1626      1.00000
    350       0.4859      0.00000
    351       2.9098      0.00000
    352       3.0092      0.00000
    353       3.8517      0.00000
    354       3.9352      0.00000
    355       3.9736      0.00000
```

The mean potential at the atoms differs from the perfect cell's so that +0.109 eV is added to each, and the perfect cell's highest filled level, 0.239 eV, is taken away. The shares are from VASP's projections on the atoms.

| Spin | Band | Level (eV) | Filling | Atoms spanned | Largest shares |
|---|---|---|---|---|---|
| up | 348 | 0.06 | 1.00 | 12 | O31 22%, Se79 10%, O26 9% |
| up | 349 | 2.78 | 0.00 | 2.3 | O68 50%, O72 44% |
| down | 349 | 0.03 | 1.00 | 14.1 | O31 19%, Se79 9%, O26 8% |
| down | 350 | 0.36 | 0.00 | 6.7 | O50 22%, Se82 20%, O45 17% |

VASP's potentials at the atoms were these, in eV.

```
       1 -77.6272       2 -76.6834       3 -77.6300       4 -77.4625       5 -76.5964
       6 -77.8598       7 -77.4702       8 -77.6062       9 -77.0435      10 -77.0410
      11 -77.9740      12 -77.5303      13 -77.5874      14 -77.5501      15 -76.8601
      16 -76.7883      17 -77.2393      18 -77.0370      19 -77.6634      20 -76.5879
      21 -77.7334      22 -77.5920      23 -76.6254      24 -77.7680      25 -77.3120
      26 -77.1314      27 -76.9586      28 -77.0918      29 -77.8077      30 -80.0938
      31 -77.0797      32 -77.6130      33 -77.0721      34 -80.0477      35 -77.0744
      36 -76.9452      37 -76.8959      38 -77.7018      39 -76.6577      40 -77.6735
      41 -77.4793      42 -76.6516      43 -77.9086      44 -77.5077      45 -77.9845
      46 -77.1102      47 -77.0535      48 -77.9168      49 -80.2350      50 -78.1392
      51 -77.6656      52 -77.8653      53 -80.1662      54 -76.8153      55 -77.1735
      56 -77.0659      57 -77.6984      58 -76.6630      59 -77.6764      60 -77.7150
      61 -76.6574      62 -77.7943      63 -77.3066      64 -77.1403      65 -76.9854
      66 -77.1849      67 -77.8689      68 -80.2351      69 -77.0997      70 -77.6200
      71 -77.0869      72 -80.1818      73 -77.0911      74 -76.9352      75 -76.9002
      76 -64.5166      77 -63.9805      78 -64.9245      79 -63.3336      80 -63.8380
      81 -65.0061      82 -64.2651      83 -64.0177      84 -64.9760      85 -63.3475
      86 -63.8453      87 -64.9875      88 -47.7010      89 -47.6845      90 -47.9872
      91 -47.7357      92 -47.4913      93 -47.6671      94 -47.8149      95 -47.7976
      96 -47.6079      97 -47.7565      98 -48.0230      99 -47.7508     100 -47.5447
     101 -47.7325     102 -47.8596     103 -47.7991
```

The point-charge model gives +0.098 eV for the images. Beyond 4.87 Å the 69 far atoms' potentials differ from the model's by +0.158 V, with a scatter of 0.195 V. So E_corr = 0.098 − (+1)(0.158) = −0.060 eV.

E_defect − E_perfect = −1576.7992 − (−1582.2217) = 5.422 eV.

With the second sampling of k the same atoms gave this.

```
   1 F= -.15768357E+04 E0= -.15768357E+04  d E =-.200510E-23  mag=    -1.0000
```

There the difference is −1576.8357 − (−1582.2639) = 5.428 eV. The error bar is √(0.006² + 0.195² + 0.003²), which is rounded to 0.20 eV.

Against the pure elements, with E_F = 0, E_f = 5.422 + (−0.060) + (−5.676) + (+1)(0.288) = −0.03 ± 0.20 eV. It becomes −0.03 + (0.02) = 0.00 eV when fixed by the rival phases.

##### Charge +1, another start, from the atoms of charge +2

VASP printed this energy after each step of the relaxation, in eV, and then these last iterations.

```
   1 F= -.15742236E+04 E0= -.15742180E+04  d E =-.112546E-01  mag=    -0.0514
   1 F= -.15738417E+04 E0= -.15738381E+04  d E =-.157384E+04  mag=     1.0000
   2 F= -.15744155E+04 E0= -.15744100E+04  d E =-.157442E+04  mag=     0.1790
   3 F= -.15742257E+04 E0= -.15742225E+04  d E =-.157423E+04  mag=     0.7642
   4 F= -.15744663E+04 E0= -.15744617E+04  d E =-.157447E+04  mag=     0.4778
   5 F= -.15744350E+04 E0= -.15744329E+04  d E =-.157443E+04  mag=     0.8657
   6 F= -.15744976E+04 E0= -.15744943E+04  d E =-.157450E+04  mag=     0.7006
   7 F= -.15745018E+04 E0= -.15745018E+04  d E =-.157450E+04  mag=     0.9968
   8 F= -.15744225E+04 E0= -.15744225E+04  d E =-.157442E+04  mag=     1.0000
   9 F= -.15745435E+04 E0= -.15745435E+04  d E =-.157454E+04  mag=     0.9999
  10 F= -.15745402E+04 E0= -.15745402E+04  d E =-.157454E+04  mag=     1.0000
  11 F= -.15745714E+04 E0= -.15745714E+04  d E =-.157457E+04  mag=     1.0000
  12 F= -.15745608E+04 E0= -.15745608E+04  d E =-.157456E+04  mag=     1.0000
  13 F= -.15745841E+04 E0= -.15745841E+04  d E =-.157458E+04  mag=     1.0000
  14 F= -.15745722E+04 E0= -.15745722E+04  d E =-.157457E+04  mag=     1.0000
  15 F= -.15745912E+04 E0= -.15745912E+04  d E =-.157459E+04  mag=     1.0000
  16 F= -.15745867E+04 E0= -.15745867E+04  d E =-.157459E+04  mag=     1.0000
  17 F= -.15745951E+04 E0= -.15745951E+04  d E =-.157460E+04  mag=     1.0000
  18 F= -.15745937E+04 E0= -.15745937E+04  d E =-.157459E+04  mag=     1.0000
  19 F= -.15745982E+04 E0= -.15745982E+04  d E =-.157460E+04  mag=     1.0000
  20 F= -.15745913E+04 E0= -.15745913E+04  d E =-.157459E+04  mag=     1.0000
  21 F= -.15745982E+04 E0= -.15745982E+04  d E =-.157460E+04  mag=     1.0000
  22 F= -.15745936E+04 E0= -.15745936E+04  d E =-.157459E+04  mag=     1.0000
  23 F= -.15746008E+04 E0= -.15746008E+04  d E =-.157460E+04  mag=     1.0000
  24 F= -.15745949E+04 E0= -.15745949E+04  d E =-.157459E+04  mag=     1.0000
   1 F= -.15745963E+04 E0= -.15745963E+04  d E =-.233358E-14  mag=     1.0000

       N       E                     dE             d eps       ncg     rms          rms(c)
DAV:   1    -0.157459626816E+04   -0.15746E+04   -0.23784E-05   800   0.889E-03    0.517E-03
DAV:   2    -0.157459626763E+04    0.53241E-06   -0.42848E-06   752   0.343E-03    0.551E-03
DAV:   3    -0.157459626788E+04   -0.25472E-06   -0.16279E-06   752   0.188E-03
   1 F= -.15745963E+04 E0= -.15745963E+04  d E =-.233358E-14  mag=     1.0000

  free  energy   TOTEN  =     -1574.59626788 eV
  energy  without entropy=    -1574.59626788  energy(sigma->0) =    -1574.59626788
```

It has 1 electron more than the nominal charges would give. It started from an earlier relaxed structure of charge +2, whose atoms had ended in other places. In 26 steps F fell by 0.37 eV, E0 ended at −1574.5963 eV, and the largest force ended at 0.233 eV/Å. The cell's moment is 1.00 μB, against 0.00 without the defect. The relaxation and the second sampling of k took 184 min of wall time on 16 CPU cores.

Its atoms are O 1 to 75, Se 76 to 87 and Ta 88 to 103. These are the relaxed atoms nearest to the defect, and any others that moved far, with the moments that VASP found in their spheres.

| Atom | From the defect (Å) | Offset x, y, z (Å) | Moved (Å) | Moment (μB) |
|---|---|---|---|---|
| O15 | 1.53 | 1.31 0.72 −0.32 | 0.36 | 1.56 |
| O32 | 2.43 | 0.85 −0.13 2.27 | 0.22 | 0.03 |
| O46 | 2.63 | −1.75 1.33 −1.44 | 0.05 | 0.01 |
| O6 | 2.77 | −1.32 −1.37 −2.01 | 0.06 | 0.01 |
| O10 | 2.80 | −0.84 2.41 1.16 | 0.04 | 0.01 |
| Se76 | 2.93 | 1.89 −1.18 −1.91 | 0.18 | 0.12 |
| O7 | 3.04 | −1.95 −2.30 0.39 | 0.03 | 0.00 |
| O59 | 3.05 | 0.65 −2.63 1.39 | 0.08 | 0.00 |
| Se87 | 3.13 | 0.33 −1.65 2.65 | 0.06 | 0.00 |
| O8 | 3.33 | 2.40 −2.20 −0.67 | 0.10 | 0.12 |
| Ta99 | 3.36 | −2.37 2.38 −0.03 | 0.04 | 0.00 |
| Se77 | 3.52 | −1.69 −2.85 −1.18 | 0.05 | 0.00 |
| O57 | 3.55 | −1.29 −1.53 2.93 | 0.03 | 0.00 |
| O22 | 3.57 | −0.08 −3.39 −1.11 | 0.03 | 0.00 |

VASP's levels round the last filled one were these, in eV.

```
 spin component 1
 k-point     1 :       0.2300    0.3120    0.2920
  band No.  band energies     occupation
    344      -0.0718      1.00000
    345      -0.0465      1.00000
    346       0.0240      1.00000
    347       0.0796      1.00000
    348       0.1444      1.00000
    349       0.2150      1.00000
    350       2.9169      0.00000
    351       3.0011      0.00000
    352       3.0223      0.00000
    353       3.1008      0.00000
    354       3.9094      0.00000
    355       3.9758      0.00000
 spin component 2
 k-point     1 :       0.2300    0.3120    0.2920
  band No.  band energies     occupation
    343      -0.0203      1.00000
    344       0.0105      1.00000
    345       0.0283      1.00000
    346       0.1267      1.00000
    347       0.1475      1.00000
    348       0.1957      1.00000
    349       0.4687      0.00000
    350       1.2162      0.00000
    351       1.4854      0.00000
    352       2.9292      0.00000
    353       3.0334      0.00000
    354       3.9074      0.00000
```

The mean potential at the atoms differs from the perfect cell's so that +0.080 eV is added to each, and the perfect cell's highest filled level, 0.239 eV, is taken away. The shares are from VASP's projections on the atoms.

| Spin | Band | Level (eV) | Filling | Atoms spanned | Largest shares |
|---|---|---|---|---|---|
| up | 349 | 0.06 | 1.00 | 11.2 | O31 23%, Se79 10%, O33 8% |
| up | 350 | 2.76 | 0.00 | 2.3 | O30 49%, O34 44% |
| down | 348 | 0.04 | 1.00 | 12.4 | O31 21%, Se79 10%, O33 8% |
| down | 349 | 0.31 | 0.00 | 7.8 | O12 22%, O15 18%, Se76 16% |
| down | 350 | 1.06 | 0.00 | 1.7 | O15 77%, O16 5%, Se76 3% |
| down | 351 | 1.33 | 0.00 | 1.4 | O15 85%, O14 7% |

VASP's potentials at the atoms were these, in eV.

```
       1 -77.6692       2 -76.6682       3 -77.6897       4 -77.4564       5 -76.5944
       6 -77.8280       7 -77.4399       8 -77.7685       9 -77.0768      10 -77.0547
      11 -77.9158      12 -78.0003      13 -77.6338      14 -77.7963      15 -79.2706
      16 -76.8839      17 -77.0046      18 -77.0738      19 -77.6431      20 -76.5885
      21 -77.6389      22 -77.5958      23 -76.6005      24 -77.8218      25 -77.3583
      26 -77.1615      27 -77.0027      28 -77.1143      29 -77.8808      30 -80.2203
      31 -77.0436      32 -77.6954      33 -77.0728      34 -80.1673      35 -76.9429
      36 -76.8897      37 -76.9187      38 -77.6244      39 -76.6020      40 -77.6056
      41 -77.4305      42 -76.5636      43 -77.8944      44 -77.3792      45 -77.1888
      46 -76.9292      47 -77.0420      48 -77.8823      49 -80.1893      50 -77.1704
      51 -77.5346      52 -77.1897      53 -80.1394      54 -76.7555      55 -77.2012
      56 -76.9134      57 -77.6486      58 -76.6036      59 -77.6557      60 -77.5707
      61 -76.5917      62 -77.7233      63 -77.2888      64 -77.1473      65 -76.9338
      66 -77.0630      67 -77.7860      68 -80.1248      69 -77.1718      70 -77.5734
      71 -77.1318      72 -80.0704      73 -76.9686      74 -76.9717      75 -76.8366
      76 -64.1900      77 -63.9457      78 -64.9752      79 -63.3173      80 -63.9033
      81 -64.9463      82 -63.4173      83 -63.9443      84 -64.8873      85 -63.3749
      86 -63.8130      87 -64.9799      88 -47.5984      89 -47.6457      90 -47.9565
      91 -47.7410      92 -47.4937      93 -47.6317      94 -47.8908      95 -47.7344
      96 -47.5516      97 -47.7261      98 -47.9045      99 -47.6721     100 -47.4946
     101 -47.6903     102 -47.7829     103 -47.7261
```

The point-charge model gives +0.098 eV for the images. Beyond 4.87 Å the 69 far atoms' potentials differ from the model's by +0.092 V, with a scatter of 0.067 V. So E_corr = 0.098 − (+1)(0.092) = +0.006 eV.

E_defect − E_perfect = −1574.5963 − (−1582.2217) = 7.625 eV.

With the second sampling of k the same atoms gave this.

```
   1 F= -.15746402E+04 E0= -.15746402E+04  d E =-.183498E-23  mag=     1.0000
```

There the difference is −1574.6402 − (−1582.2639) = 7.624 eV. The error bar is √(0.002² + 0.067² + 0.011²), which is rounded to 0.07 eV.

Against the pure elements, with E_F = 0, E_f = 7.625 + (0.006) + (−5.676) + (+1)(0.288) = 2.24 ± 0.07 eV. It becomes 2.24 + (0.02) = 2.27 eV when fixed by the rival phases. The first start shown for this charge has a formation energy lower by 2.268 eV, and that one counts.

Another start ended at nearly the same energy, in 128 min of wall time on 16 CPU cores.

```
1 F= -.15745948E+04 E0= -.15745948E+04  d E =-.585994E-14  mag=     1.0000
```

##### Charge 0

VASP printed this energy after each step of the relaxation, in eV, and then these last iterations.

```
   1 F= -.15758481E+04 E0= -.15758481E+04  d E =-.853738E-13  mag=    -2.0006
   1 F= -.15758731E+04 E0= -.15758731E+04  d E =-.157587E+04  mag=    -2.0000
   2 F= -.15761077E+04 E0= -.15761077E+04  d E =-.157611E+04  mag=    -2.0000
   3 F= -.15761350E+04 E0= -.15761350E+04  d E =-.157613E+04  mag=    -2.0000
   4 F= -.15763313E+04 E0= -.15763313E+04  d E =-.157633E+04  mag=    -2.0000
   5 F= -.15762411E+04 E0= -.15762411E+04  d E =-.157624E+04  mag=    -2.0000
   6 F= -.15764404E+04 E0= -.15764404E+04  d E =-.157644E+04  mag=    -2.0000
   7 F= -.15763772E+04 E0= -.15763772E+04  d E =-.157638E+04  mag=    -2.0000
   8 F= -.15764758E+04 E0= -.15764758E+04  d E =-.157648E+04  mag=    -2.0000
   9 F= -.15764925E+04 E0= -.15764925E+04  d E =-.157649E+04  mag=    -2.0000
  10 F= -.15764940E+04 E0= -.15764940E+04  d E =-.157649E+04  mag=    -2.0000
  11 F= -.15764985E+04 E0= -.15764985E+04  d E =-.157650E+04  mag=    -2.0000
  12 F= -.15764984E+04 E0= -.15764984E+04  d E =-.157650E+04  mag=    -2.0000
  13 F= -.15765031E+04 E0= -.15765031E+04  d E =-.157650E+04  mag=    -2.0000
  14 F= -.15765030E+04 E0= -.15765030E+04  d E =-.157650E+04  mag=    -2.0000
  15 F= -.15765054E+04 E0= -.15765054E+04  d E =-.157651E+04  mag=    -2.0000
  16 F= -.15765049E+04 E0= -.15765049E+04  d E =-.157650E+04  mag=    -2.0000
  17 F= -.15765076E+04 E0= -.15765076E+04  d E =-.157651E+04  mag=    -2.0000
  18 F= -.15765059E+04 E0= -.15765059E+04  d E =-.157651E+04  mag=    -2.0000
  19 F= -.15765088E+04 E0= -.15765088E+04  d E =-.157651E+04  mag=    -2.0000
  20 F= -.15765063E+04 E0= -.15765063E+04  d E =-.157651E+04  mag=    -2.0000
   1 F= -.15765094E+04 E0= -.15765094E+04  d E =-.410779E-25  mag=    -2.0000

       N       E                     dE             d eps       ncg     rms          rms(c)
...
DAV:   6    -0.157650987973E+04    0.24362E-02   -0.37144E-02  1608   0.387E-01    0.207E-01
DAV:   7    -0.157650978768E+04    0.92055E-04   -0.60323E-03  1504   0.166E-01    0.173E-01
DAV:   8    -0.157650951877E+04    0.26891E-03   -0.72205E-04  1024   0.830E-02    0.137E-01
DAV:   9    -0.157650993211E+04   -0.41335E-03   -0.66683E-03  1472   0.178E-01    0.181E-01
DAV:  10    -0.157650937946E+04    0.55265E-03   -0.25774E-03  1688   0.116E-01    0.662E-02
DAV:  11    -0.157650935357E+04    0.25885E-04   -0.51582E-04   912   0.474E-02
   1 F= -.15765094E+04 E0= -.15765094E+04  d E =-.410779E-25  mag=    -2.0000

  free  energy   TOTEN  =     -1576.50935357 eV
  energy  without entropy=    -1576.50935357  energy(sigma->0) =    -1576.50935357
```

It has 2 electrons more than the nominal charges would give. It started from PET-MAD's structure, slightly shaken. In 22 steps F fell by 0.66 eV, E0 ended at −1576.5094 eV, and the largest force ended at 0.049 eV/Å. The cell's moment is −2.00 μB, against 0.00 without the defect. The relaxation and the second sampling of k took 30 min of wall time on 16 CPU cores.

Its atoms are O 1 to 75, Se 76 to 87 and Ta 88 to 103. These are the relaxed atoms nearest to the defect, and any others that moved far, with the moments that VASP found in their spheres.

| Atom | From the defect (Å) | Offset x, y, z (Å) | Moved (Å) | Moment (μB) |
|---|---|---|---|---|
| O15 | 1.45 | 0.75 −0.12 −1.23 | 1.34 | 0.00 |
| O32 | 2.45 | 0.86 −0.12 2.29 | 0.19 | 0.00 |
| O46 | 2.67 | −1.80 1.32 −1.46 | 0.06 | 0.00 |
| O10 | 2.80 | −0.86 2.41 1.14 | 0.04 | 0.00 |
| Se76 | 2.84 | 1.97 −1.00 −1.79 | 0.38 | 0.00 |
| O6 | 2.99 | −1.50 −1.49 −2.12 | 0.19 | 0.00 |
| O59 | 3.02 | 0.67 −2.61 1.34 | 0.08 | 0.00 |
| O7 | 3.03 | −1.96 −2.28 0.36 | 0.05 | 0.00 |
| Se87 | 3.12 | 0.35 −1.65 2.62 | 0.09 | 0.00 |
| Ta99 | 3.36 | −2.39 2.37 −0.05 | 0.04 | 0.00 |
| O8 | 3.41 | 2.41 −2.27 −0.81 | 0.08 | 0.00 |
| O57 | 3.51 | −1.28 −1.53 2.89 | 0.07 | 0.00 |
| O22 | 3.58 | −0.10 −3.39 −1.15 | 0.05 | 0.00 |
| Se77 | 3.60 | −1.74 −2.92 −1.19 | 0.07 | 0.00 |
| O12 | 4.09 | 1.75 −1.70 −3.29 | 0.85 | 0.00 |

VASP's levels round the last filled one were these, in eV.

```
 spin component 1
 k-point     1 :       0.2300    0.3120    0.2920
  band No.  band energies     occupation
    343      -0.0742      1.00000
    344      -0.0522      1.00000
    345      -0.0174      1.00000
    346       0.0922      1.00000
    347       0.1410      1.00000
    348       0.1688      1.00000
    349       2.8745      0.00000
    350       2.9276      0.00000
    351       2.9718      0.00000
    352       3.0350      0.00000
    353       3.8621      0.00000
    354       3.9440      0.00000
 spin component 2
 k-point     1 :       0.2300    0.3120    0.2920
  band No.  band energies     occupation
    345      -0.0383      1.00000
    346      -0.0010      1.00000
    347       0.0189      1.00000
    348       0.0927      1.00000
    349       0.1057      1.00000
    350       0.1856      1.00000
    351       2.8681      0.00000
    352       2.9511      0.00000
    353       3.8595      0.00000
    354       3.9412      0.00000
    355       3.9527      0.00000
    356       4.0130      0.00000
```

The mean potential at the atoms differs from the perfect cell's so that +0.073 eV is added to each, and the perfect cell's highest filled level, 0.239 eV, is taken away. The shares are from VASP's projections on the atoms.

| Spin | Band | Level (eV) | Filling | Atoms spanned | Largest shares |
|---|---|---|---|---|---|
| up | 348 | 0.00 | 1.00 | 14.7 | O50 18%, Se82 10%, O45 9% |
| up | 349 | 2.71 | 0.00 | 2.2 | O68 50%, O72 45% |
| down | 350 | 0.02 | 1.00 | 13.3 | O50 19%, Se82 10%, O45 9% |
| down | 351 | 2.70 | 0.00 | 2.3 | O49 49%, O53 44% |

E_defect − E_perfect = −1576.5094 − (−1582.2217) = 5.712 eV.

With the second sampling of k the same atoms gave this.

```
   1 F= -.15765479E+04 E0= -.15765479E+04  d E =-.446947E-53  mag=    -2.0001
```

There the difference is −1576.5479 − (−1582.2639) = 5.716 eV. The error bar is √(0.004² + 0.002²), which is rounded to 0.01 eV.

Against the pure elements, with E_F = 0, E_f = 5.712 + (−5.676) = 0.04 ± 0.01 eV. It becomes 0.04 + (0.02) = 0.06 eV when fixed by the rival phases.

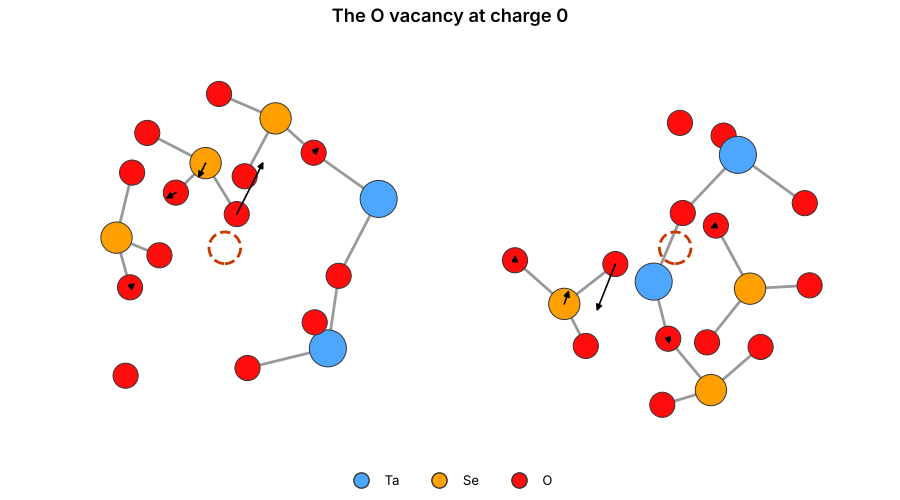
The relaxed atoms within 3.8 Å of the O vacancy at charge 0, in two views. The dashed ring is the site that was emptied. An arrow starts at an atom's new place and shows the move that brought it there, at true scale, where that is over 0.1 Å.

##### Charge 0, another start, from the atoms of charge +1

VASP printed this energy after each step of the relaxation, in eV, and then these last iterations.

```
   1 F= -.15738233E+04 E0= -.15738233E+04  d E =-.912327E-23  mag=    -0.0000
   1 F= -.15721714E+04 E0= -.15721696E+04  d E =-.157217E+04  mag=    -0.0000
   2 F= -.15741369E+04 E0= -.15741369E+04  d E =-.157414E+04  mag=    -0.0000
   3 F= -.15737232E+04 E0= -.15737232E+04  d E =-.157372E+04  mag=    -0.0000
   4 F= -.15742300E+04 E0= -.15742300E+04  d E =-.157423E+04  mag=     0.0000
   5 F= -.15742109E+04 E0= -.15742109E+04  d E =-.157421E+04  mag=     0.0000
   6 F= -.15742629E+04 E0= -.15742629E+04  d E =-.157426E+04  mag=     0.0000
   7 F= -.15742508E+04 E0= -.15742508E+04  d E =-.157425E+04  mag=     0.0000
   8 F= -.15742728E+04 E0= -.15742728E+04  d E =-.157427E+04  mag=     0.0000
   9 F= -.15742617E+04 E0= -.15742617E+04  d E =-.157426E+04  mag=     0.0000
  10 F= -.15742817E+04 E0= -.15742817E+04  d E =-.157428E+04  mag=     0.0000
  11 F= -.15742778E+04 E0= -.15742778E+04  d E =-.157428E+04  mag=     0.0000
  12 F= -.15742937E+04 E0= -.15742937E+04  d E =-.157429E+04  mag=     0.0000
  13 F= -.15742885E+04 E0= -.15742885E+04  d E =-.157429E+04  mag=     0.0000
  14 F= -.15742976E+04 E0= -.15742976E+04  d E =-.157430E+04  mag=    -0.0000
  15 F= -.15742819E+04 E0= -.15742819E+04  d E =-.157428E+04  mag=     0.0000
  16 F= -.15742944E+04 E0= -.15742944E+04  d E =-.157429E+04  mag=     0.0000
  17 F= -.15742843E+04 E0= -.15742843E+04  d E =-.157428E+04  mag=    -0.0000
  18 F= -.15743003E+04 E0= -.15743003E+04  d E =-.157430E+04  mag=     0.0000
  19 F= -.15742659E+04 E0= -.15742659E+04  d E =-.157427E+04  mag=    -0.0000
  20 F= -.15743004E+04 E0= -.15743004E+04  d E =-.157430E+04  mag=     0.0000
  21 F= -.15742883E+04 E0= -.15742883E+04  d E =-.157429E+04  mag=     0.0000
   1 F= -.15742914E+04 E0= -.15742914E+04  d E =-.283326E-46  mag=     0.0000

       N       E                     dE             d eps       ncg     rms          rms(c)
DAV:   1    -0.157429143570E+04   -0.15743E+04   -0.37091E-04   824   0.278E-02    0.224E-02
DAV:   2    -0.157429144297E+04   -0.72625E-05   -0.73331E-05   752   0.127E-02    0.226E-02
DAV:   3    -0.157429144501E+04   -0.20456E-05   -0.27220E-05   752   0.673E-03
   1 F= -.15742914E+04 E0= -.15742914E+04  d E =-.283326E-46  mag=     0.0000

  free  energy   TOTEN  =     -1574.29144501 eV
  energy  without entropy=    -1574.29144501  energy(sigma->0) =    -1574.29144501
```

It has 2 electrons more than the nominal charges would give. It started from an earlier relaxed structure of charge +1, whose atoms had ended in other places. In 23 steps F fell by 0.47 eV, E0 ended at −1574.2914 eV, and the largest force ended at 0.374 eV/Å. The cell's moment is 0.00 μB, against 0.00 without the defect. The relaxation and the second sampling of k took 107 min of wall time on 16 CPU cores.

Its atoms are O 1 to 75, Se 76 to 87 and Ta 88 to 103. These are the relaxed atoms nearest to the defect, and any others that moved far, with the moments that VASP found in their spheres.

| Atom | From the defect (Å) | Offset x, y, z (Å) | Moved (Å) | Moment (μB) |
|---|---|---|---|---|
| O15 | 1.70 | 1.45 0.87 −0.16 | 0.50 | 1.45 |
| O32 | 2.51 | 0.83 −0.12 2.36 | 0.12 | 0.01 |
| O46 | 2.63 | −1.76 1.34 −1.43 | 0.05 | 0.00 |
| O6 | 2.78 | −1.35 −1.38 −2.01 | 0.03 | 0.00 |
| O10 | 2.80 | −0.85 2.41 1.15 | 0.04 | 0.01 |
| Se76 | 2.87 | 1.82 −1.12 −1.92 | 0.21 | 0.01 |
| O59 | 3.02 | 0.66 −2.60 1.38 | 0.05 | 0.00 |
| O7 | 3.04 | −1.96 −2.29 0.40 | 0.01 | 0.00 |
| Se87 | 3.15 | 0.32 −1.65 2.66 | 0.05 | 0.00 |
| O8 | 3.34 | 2.36 −2.24 −0.76 | 0.01 | 0.01 |
| Ta99 | 3.37 | −2.38 2.38 −0.03 | 0.04 | 0.00 |
| Se77 | 3.53 | −1.72 −2.85 −1.16 | 0.02 | 0.00 |
| O57 | 3.57 | −1.30 −1.53 2.95 | 0.01 | 0.00 |
| O22 | 3.59 | −0.11 −3.41 −1.12 | 0.03 | 0.00 |
| O12 | 4.42 | 2.10 −2.07 −3.30 | 0.34 | 0.02 |

VASP's levels round the last filled one were these, in eV.

```
 spin component 1
 k-point     1 :       0.2300    0.3120    0.2920
  band No.  band energies     occupation
    344      -0.0580      1.00000
    345      -0.0144      1.00000
    346       0.0940      1.00000
    347       0.1044      1.00000
    348       0.1501      1.00000
    349       0.1633      1.00000
    350       2.8737      0.00000
    351       2.9158      0.00000
    352       2.9747      0.00000
    353       3.0306      0.00000
    354       3.9023      0.00000
    355       3.9854      0.00000
 spin component 2
 k-point     1 :       0.2300    0.3120    0.2920
  band No.  band energies     occupation
    344      -0.0193      1.00000
    345       0.0224      1.00000
    346       0.1072      1.00000
    347       0.1139      1.00000
    348       0.1701      1.00000
    349       0.2120      1.00000
    350       1.7691      0.00000
    351       2.1919      0.00000
    352       2.8948      0.00000
    353       2.9881      0.00000
    354       3.9020      0.00000
    355       3.9819      0.00000
```

The mean potential at the atoms differs from the perfect cell's so that +0.044 eV is added to each, and the perfect cell's highest filled level, 0.239 eV, is taken away. The shares are from VASP's projections on the atoms.

| Spin | Band | Level (eV) | Filling | Atoms spanned | Largest shares |
|---|---|---|---|---|---|
| up | 349 | −0.03 | 1.00 | 19.1 | O31 16%, Se79 7%, O33 6% |
| up | 350 | 2.68 | 0.00 | 2.2 | O68 50%, O72 45% |
| down | 349 | 0.02 | 1.00 | 14.6 | O15 17%, O12 15%, Se76 7% |
| down | 350 | 1.57 | 0.00 | 1.6 | O15 79%, O16 5%, Se76 3% |
| down | 351 | 2.00 | 0.00 | 1.4 | O15 86%, O16 5%, O14 3% |

E_defect − E_perfect = −1574.2914 − (−1582.2217) = 7.930 eV.

With the second sampling of k the same atoms gave this.

```
   1 F= -.15743310E+04 E0= -.15743310E+04  d E =-.198272E-12  mag=     0.0000
```

There the difference is −1574.3310 − (−1582.2639) = 7.933 eV. The error bar is √(0.003² + 0.015²), which is rounded to 0.02 eV.

Against the pure elements, with E_F = 0, E_f = 7.930 + (−5.676) = 2.25 ± 0.02 eV. It becomes 2.25 + (0.02) = 2.28 eV when fixed by the rival phases. The first start shown for this charge has a formation energy lower by 2.218 eV, and that one counts.

##### Its transition levels

Its lowest states cross where E_F = (0.04 − (−0.03))/1 = 0.06 eV, from +1 to 0. This leaves out charge −1, for which no run reached a usable energy, and which could add a level or replace one.

#### The O interstitial, from void 6

##### Charge +1

VASP printed this energy after each step of the relaxation, in eV, and then these last iterations.

```
   1 F= -.15868550E+04 E0= -.15868502E+04  d E =-.960033E-02  mag=    -1.0005
   1 F= -.15870744E+04 E0= -.15870687E+04  d E =-.158707E+04  mag=    -0.5415
   1 F= -.15875754E+04 E0= -.15875732E+04  d E =-.423454E-02  mag=     0.9976
   1 F= -.15873194E+04 E0= -.15873174E+04  d E =-.414614E-02  mag=     1.0010
   1 F= -.15879020E+04 E0= -.15878966E+04  d E =-.109114E-01  mag=     0.2192
   1 F= -.15876893E+04 E0= -.15876837E+04  d E =-.111546E-01  mag=     0.1303
   1 F= -.15879879E+04 E0= -.15879862E+04  d E =-.341296E-02  mag=     0.9986
   1 F= -.15879480E+04 E0= -.15879466E+04  d E =-.290620E-02  mag=     1.0000
   1 F= -.15880112E+04 E0= -.15880096E+04  d E =-.323086E-02  mag=     0.9998
   1 F= -.15880057E+04 E0= -.15880054E+04  d E =-.549143E-03  mag=     1.0005
   1 F= -.15880366E+04 E0= -.15880366E+04  d E =-.154802E-05  mag=     1.0000
   1 F= -.15880255E+04 E0= -.15880255E+04  d E =-.577159E-18  mag=     1.0035
   1 F= -.15880450E+04 E0= -.15880450E+04  d E =-.117131E-08  mag=     1.0006
   1 F= -.15880187E+04 E0= -.15880187E+04  d E =-.120872E-19  mag=     1.0000
   1 F= -.15880484E+04 E0= -.15880484E+04  d E =-.173207E-07  mag=     0.9975
   1 F= -.15880462E+04 E0= -.15880462E+04  d E =-.202398E-16  mag=     1.0000
   1 F= -.15880559E+04 E0= -.15880559E+04  d E =-.826106E-16  mag=     0.9960
   1 F= -.15880459E+04 E0= -.15880459E+04  d E =-.173158E-10  mag=     1.0000
   1 F= -.15880605E+04 E0= -.15880605E+04  d E =-.556778E-12  mag=     1.0000
   1 F= -.15880448E+04 E0= -.15880448E+04  d E =-.105334E-27  mag=     1.0000
   1 F= -.15880628E+04 E0= -.15880628E+04  d E =-.327991E-18  mag=     1.0000
   1 F= -.15880360E+04 E0= -.15880360E+04  d E =-.334441E-11  mag=     1.0000
   1 F= -.15880631E+04 E0= -.15880631E+04  d E =-.322715E-13  mag=     1.0011

       N       E                     dE             d eps       ncg     rms          rms(c)
...
DAV:   7    -0.158806702486E+04    0.10123E-01   -0.32810E-02  1536   0.413E-01    0.342E-01
DAV:   8    -0.158806536322E+04    0.16616E-02   -0.13766E-02  1856   0.257E-01    0.230E-01
DAV:   9    -0.158806417104E+04    0.11922E-02   -0.12523E-02  1952   0.299E-01    0.190E-01
DAV:  10    -0.158806343238E+04    0.73867E-03   -0.20062E-03  1456   0.117E-01    0.136E-01
DAV:  11    -0.158806312264E+04    0.30974E-03   -0.21601E-03  1480   0.937E-02    0.602E-02
DAV:  12    -0.158806310128E+04    0.21359E-04   -0.30487E-04   864   0.595E-02
   1 F= -.15880631E+04 E0= -.15880631E+04  d E =-.322715E-13  mag=     1.0011

  free  energy   TOTEN  =     -1588.06310128 eV
  energy  without entropy=    -1588.06310128  energy(sigma->0) =    -1588.06310128
```

It has 3 holes more than the nominal charges would give. It started from PET-MAD's structure, with the bonds round one or two ions bent to hold the extra charge, slightly shaken. In 23 steps F fell by 1.21 eV, E0 ended at −1588.0631 eV, and the largest force ended at 0.092 eV/Å. The cell's moment is 1.00 μB, against 0.00 without the defect. The relaxation and the second sampling of k took 141 min of wall time on 16 CPU cores.

Its atoms are O 1 to 77, Se 78 to 89 and Ta 90 to 105. These are the relaxed atoms nearest to the defect, and any others that moved far, with the moments that VASP found in their spheres.

| Atom | From the defect (Å) | Offset x, y, z (Å) | Moved (Å) | Moment (μB) |
|---|---|---|---|---|
| O77 (the defect's) | 0.00 | 0.00 0.00 0.00 |  | 0.03 |
| Se79 | 1.60 | 1.08 0.89 0.78 | 0.18 | 0.00 |
| O6 | 2.71 | 1.40 2.32 −0.08 | 0.13 | 0.01 |
| O23 | 2.72 | 2.59 0.20 0.79 | 0.06 | 0.00 |
| O66 | 2.77 | −2.34 −1.40 0.52 | 0.07 | −0.01 |
| O7 | 2.78 | 0.70 1.39 2.31 | 0.07 | 0.00 |
| O73 | 2.84 | 0.55 −2.08 1.84 | 0.11 | −0.78 |
| O46 | 2.91 | −2.13 1.46 1.33 | 0.17 | 0.18 |
| O51 | 2.91 | −2.20 1.35 −1.33 | 0.15 | 0.25 |
| O37 | 3.14 | −1.05 −2.19 −1.99 | 0.03 | 0.00 |
| O1 | 3.24 | 1.21 −0.28 −2.99 | 0.01 | 0.00 |
| O69 | 3.39 | −0.49 −2.72 1.96 | 0.03 | −0.84 |
| O67 | 3.40 | −1.37 −0.30 3.10 | 0.02 | 0.02 |
| Se84 | 3.42 | −2.46 2.37 −0.04 | 0.11 | 0.11 |

VASP's levels round the last filled one were these, in eV.

```
 spin component 1
 k-point     1 :       0.2300    0.3120    0.2920
  band No.  band energies     occupation
    350       0.0262      1.00000
    351       0.0886      1.00000
    352       0.1062      1.00000
    353       0.1388      1.00000
    354       0.2833      1.00000
    355       0.3432      1.00000
    356       3.0927      0.00000
    357       3.1903      0.00000
    358       3.2148      0.00000
    359       3.3139      0.00000
    360       3.9706      0.00000
    361       4.0232      0.00000
 spin component 2
 k-point     1 :       0.2300    0.3120    0.2920
  band No.  band energies     occupation
    349       0.1077      1.00000
    350       0.1565      1.00000
    351       0.1960      1.00000
    352       0.2648      1.00000
    353       0.2917      1.00000
    354       0.3232      1.00000
    355       0.5852      0.00000
    356       2.9446      0.00000
    357       2.9555      0.00000
    358       3.0714      0.00000
    359       3.0733      0.00000
    360       3.9755      0.00000
```

The mean potential at the atoms differs from the perfect cell's so that +0.027 eV is added to each, and the perfect cell's highest filled level, 0.239 eV, is taken away. The shares are from VASP's projections on the atoms.

| Spin | Band | Level (eV) | Filling | Atoms spanned | Largest shares |
|---|---|---|---|---|---|
| up | 355 | 0.13 | 1.00 | 11.4 | O32 22%, Se81 11%, O27 9% |
| up | 356 | 2.88 | 0.00 | 2.3 | O31 49%, O35 44% |
| down | 354 | 0.11 | 1.00 | 11.7 | O32 22%, Se81 10%, O27 9% |
| down | 355 | 0.37 | 0.00 | 6.6 | O51 25%, Se84 19%, O46 18% |

VASP's potentials at the atoms were these, in eV.

```
       1 -77.5129       2 -76.4959       3 -77.4992       4 -77.3372       5 -76.5475
       6 -78.0697       7 -77.6500       8 -77.2438       9 -76.8247      10 -76.9084
      11 -77.8330      12 -80.1663      13 -77.1688      14 -77.4769      15 -77.2025
      16 -80.1104      17 -76.6529      18 -77.2296      19 -76.8036      20 -77.6240
      21 -76.5567      22 -77.5707      23 -77.8317      24 -76.5288      25 -77.6305
      26 -77.1655      27 -76.9667      28 -76.9084      29 -77.1280      30 -77.7092
      31 -80.0353      32 -76.9251      33 -77.5699      34 -76.9164      35 -79.9834
      36 -76.8781      37 -76.8230      38 -76.8089      39 -77.5206      40 -76.6002
      41 -77.5509      42 -77.3393      43 -76.5909      44 -77.7714      45 -77.4505
      46 -77.9077      47 -76.9922      48 -76.8823      49 -78.0210      50 -80.1773
      51 -78.1020      52 -77.5078      53 -77.7750      54 -80.1115      55 -76.6690
      56 -77.0506      57 -77.0273      58 -77.6588      59 -76.5252      60 -77.6686
      61 -77.5365      62 -76.4984      63 -77.6324      64 -77.1727      65 -77.0154
      66 -76.8454      67 -77.0545      68 -77.7138      69 -79.9163      70 -76.9685
      71 -77.5043      72 -76.9776      73 -79.8899      74 -76.9439      75 -76.8054
      76 -76.7408      77 -77.1099      78 -63.4401      79 -64.8291      80 -64.8042
      81 -63.1761      82 -63.6932      83 -64.8792      84 -64.1726      85 -63.9057
      86 -64.8265      87 -63.2310      88 -63.6930      89 -64.9761      90 -47.4770
      91 -47.7289      92 -47.8336      93 -47.5468      94 -47.4262      95 -47.5724
      96 -47.7218      97 -47.7162      98 -47.5565      99 -47.6175     100 -47.9765
     101 -47.6315     102 -47.3766     103 -47.5183     104 -47.6785     105 -47.6139
```

The point-charge model gives +0.098 eV for the images. Beyond 4.87 Å the 70 far atoms' potentials differ from the model's by +0.007 V, with a scatter of 0.090 V. So E_corr = 0.098 − (+1)(0.007) = +0.091 eV.

E_defect − E_perfect = −1588.0631 − (−1582.2217) = −5.841 eV.

With the second sampling of k the same atoms gave this.

```
   1 F= -.15881014E+04 E0= -.15881014E+04  d E =-.468960E-16  mag=     1.0000
```

There the difference is −1588.1014 − (−1582.2639) = −5.838 eV. The error bar is √(0.004² + 0.090² + 0.003²), which is rounded to 0.09 eV.

Against the pure elements, with E_F = 0, E_f = −5.841 + (0.091) − (−5.676) + (+1)(0.288) = 0.21 ± 0.09 eV. It becomes 0.21 − (0.02) = 0.19 eV when fixed by the rival phases.

##### Charge 0

VASP printed this energy after each step of the relaxation, in eV, and then these last iterations.

```
   1 F= -.15866280E+04 E0= -.15866280E+04  d E =-.160607E-17  mag=    -0.0002
   1 F= -.15868248E+04 E0= -.15868248E+04  d E =-.158682E+04  mag=    -0.0000
   2 F= -.15874280E+04 E0= -.15874280E+04  d E =-.158743E+04  mag=    -0.0000
   3 F= -.15871890E+04 E0= -.15871890E+04  d E =-.158719E+04  mag=     0.0000
   4 F= -.15876100E+04 E0= -.15876100E+04  d E =-.158761E+04  mag=     0.0000
   5 F= -.15875254E+04 E0= -.15875254E+04  d E =-.158753E+04  mag=     0.0000
   6 F= -.15876541E+04 E0= -.15876541E+04  d E =-.158765E+04  mag=     0.0000
   7 F= -.15876341E+04 E0= -.15876341E+04  d E =-.158763E+04  mag=     0.0000
   8 F= -.15876606E+04 E0= -.15876606E+04  d E =-.158766E+04  mag=     0.0000
   9 F= -.15876354E+04 E0= -.15876354E+04  d E =-.158764E+04  mag=     0.0000
  10 F= -.15876674E+04 E0= -.15876674E+04  d E =-.158767E+04  mag=     0.0000
  11 F= -.15876618E+04 E0= -.15876618E+04  d E =-.158766E+04  mag=     0.0000
  12 F= -.15876698E+04 E0= -.15876698E+04  d E =-.158767E+04  mag=     0.0000
  13 F= -.15876660E+04 E0= -.15876660E+04  d E =-.158767E+04  mag=     0.0000
  14 F= -.15876707E+04 E0= -.15876707E+04  d E =-.158767E+04  mag=     0.0000
  15 F= -.15876681E+04 E0= -.15876681E+04  d E =-.158767E+04  mag=     0.0000
  16 F= -.15876709E+04 E0= -.15876709E+04  d E =-.158767E+04  mag=     0.0000
  17 F= -.15876689E+04 E0= -.15876689E+04  d E =-.158767E+04  mag=     0.0000
   1 F= -.15876712E+04 E0= -.15876712E+04  d E =-.491710E-16  mag=     0.0000

       N       E                     dE             d eps       ncg     rms          rms(c)
...
DAV:   5    -0.158767360724E+04   -0.48957E-03   -0.40406E-02  1536   0.421E-01    0.343E-01
DAV:   6    -0.158767190067E+04    0.17066E-02   -0.18422E-02  1616   0.279E-01    0.156E-01
DAV:   7    -0.158767186938E+04    0.31298E-04   -0.28460E-03  1472   0.113E-01    0.137E-01
DAV:   8    -0.158767163582E+04    0.23356E-03   -0.11245E-03  1224   0.915E-02    0.110E-01
DAV:   9    -0.158767137685E+04    0.25897E-03   -0.72477E-04   968   0.768E-02    0.662E-02
DAV:  10    -0.158767124863E+04    0.12822E-03   -0.54048E-04   944   0.611E-02
   1 F= -.15876712E+04 E0= -.15876712E+04  d E =-.491710E-16  mag=     0.0000

  free  energy   TOTEN  =     -1587.67124863 eV
  energy  without entropy=    -1587.67124863  energy(sigma->0) =    -1587.67124863
```

It has 2 holes more than the nominal charges would give. It started from PET-MAD's structure, with the bonds round one or two ions bent to hold the extra charge, slightly shaken. In 19 steps F fell by 1.04 eV, E0 ended at −1587.6713 eV, and the largest force ended at 0.033 eV/Å. The cell's moment is 0.00 μB, against 0.00 without the defect. The relaxation and the second sampling of k took 51 min of wall time on 16 CPU cores.

Its atoms are O 1 to 77, Se 78 to 89 and Ta 90 to 105. These are the relaxed atoms nearest to the defect, and any others that moved far, with the moments that VASP found in their spheres.

| Atom | From the defect (Å) | Offset x, y, z (Å) | Moved (Å) | Moment (μB) |
|---|---|---|---|---|
| O77 (the defect's) | 0.00 | 0.00 0.00 0.00 |  | −0.01 |
| Se79 | 1.60 | 1.01 0.95 0.79 | 0.18 | 0.00 |
| O23 | 2.70 | 2.55 0.31 0.84 | 0.07 | 0.00 |
| O6 | 2.72 | 1.34 2.37 −0.09 | 0.15 | 0.01 |
| O7 | 2.79 | 0.60 1.46 2.30 | 0.09 | 0.00 |
| O73 | 2.80 | 0.44 −2.04 1.87 | 0.13 | −0.79 |
| O66 | 2.81 | −2.43 −1.31 0.53 | 0.07 | −0.01 |
| O46 | 3.03 | −2.31 1.52 1.24 | 0.17 | 0.00 |
| O51 | 3.06 | −2.28 1.52 −1.36 | 0.16 | 0.00 |
| O37 | 3.10 | −1.15 −2.10 −1.97 | 0.03 | 0.00 |
| O1 | 3.19 | 1.12 −0.17 −2.99 | 0.04 | 0.00 |
| O69 | 3.36 | −0.62 −2.65 1.98 | 0.04 | −0.84 |
| O67 | 3.44 | −1.46 −0.21 3.11 | 0.03 | 0.00 |
| Ta105 | 3.59 | −3.01 −0.26 1.93 | 0.04 | 0.00 |

VASP's levels round the last filled one were these, in eV.

```
 spin component 1
 k-point     1 :       0.2300    0.3120    0.2920
  band No.  band energies     occupation
    350       0.0493      1.00000
    351       0.0723      1.00000
    352       0.1835      1.00000
    353       0.2250      1.00000
    354       0.2691      1.00000
    355       0.2869      1.00000
    356       2.9970      0.00000
    357       3.0936      0.00000
    358       3.2287      0.00000
    359       3.3606      0.00000
    360       3.9816      0.00000
    361       4.0477      0.00000
 spin component 2
 k-point     1 :       0.2300    0.3120    0.2920
  band No.  band energies     occupation
    350       0.1276      1.00000
    351       0.2085      1.00000
    352       0.2320      1.00000
    353       0.2482      1.00000
    354       0.2668      1.00000
    355       0.3396      1.00000
    356       2.9209      0.00000
    357       2.9278      0.00000
    358       3.0225      0.00000
    359       3.0318      0.00000
    360       3.9845      0.00000
    361       4.0445      0.00000
```

The mean potential at the atoms differs from the perfect cell's so that −0.006 eV is added to each, and the perfect cell's highest filled level, 0.239 eV, is taken away. The shares are from VASP's projections on the atoms.

| Spin | Band | Level (eV) | Filling | Atoms spanned | Largest shares |
|---|---|---|---|---|---|
| up | 355 | 0.04 | 1.00 | 18.6 | O32 17%, Se81 7%, O34 7% |
| up | 356 | 2.75 | 0.00 | 2.3 | O31 49%, O35 45% |
| down | 355 | 0.09 | 1.00 | 5.1 | O69 31%, O73 30%, O77 7% |
| down | 356 | 2.68 | 0.00 | 2.3 | O12 48%, O16 44% |

E_defect − E_perfect = −1587.6713 − (−1582.2217) = −5.450 eV.

With the second sampling of k the same atoms gave this.

```
   1 F= -.15877136E+04 E0= -.15877136E+04  d E =-.287175E-22  mag=    -0.0000
```

There the difference is −1587.7136 − (−1582.2639) = −5.450 eV. The error bar is √(0.000² + 0.001²), which is rounded to 0.01 eV.

Against the pure elements, with E_F = 0, E_f = −5.450 − (−5.676) = 0.23 ± 0.01 eV. It becomes 0.23 − (0.02) = 0.20 eV when fixed by the rival phases.

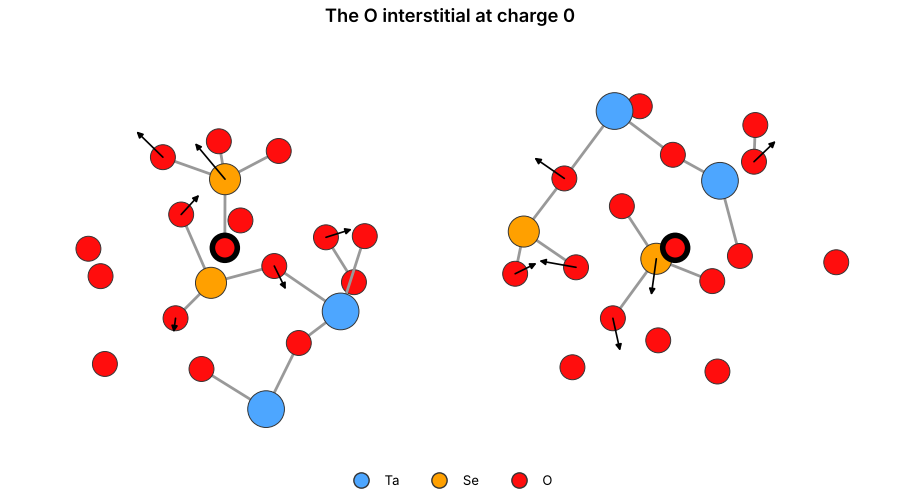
The relaxed atoms within 3.9 Å of the O interstitial at charge 0, in two views. The defect's own atom has a thick black ring. An arrow starts at an atom's new place and shows the move that brought it there, 6 times enlarged, where that is over 0.1 Å.

##### Its transition levels

Its lowest states cross where E_F = (0.23 − (0.21))/1 = 0.01 eV, from +1 to 0. This leaves out charges −2 and −1, for which no run reached a usable energy, and which could add a level or replace one.

### Self-trapping

A carrier can trap itself in the perfect crystal, if the ions' relaxation pays for its confinement. To test that, it's added to the perfect supercell and started on one ion of the kind that makes up its band's edge, which needn't be the best site.

#### An added hole

VASP printed this energy after each step of the relaxation, in eV, and then these last iterations.

```
   1 F= -.15821320E+04 E0= -.15821251E+04  d E =-.138082E-01  mag=    -0.0124
   1 F= -.15816421E+04 E0= -.15816354E+04  d E =-.158164E+04  mag=     0.4927
   1 F= -.15823445E+04 E0= -.15823379E+04  d E =-.131148E-01  mag=    -0.1375
   1 F= -.15822405E+04 E0= -.15822327E+04  d E =-.155363E-01  mag=    -0.0064
   1 F= -.15824522E+04 E0= -.15824443E+04  d E =-.157219E-01  mag=    -0.0481
   1 F= -.15824114E+04 E0= -.15824043E+04  d E =-.141989E-01  mag=     0.1856
   1 F= -.15824666E+04 E0= -.15824592E+04  d E =-.147858E-01  mag=    -0.1928
   1 F= -.15824685E+04 E0= -.15824624E+04  d E =-.121775E-01  mag=    -0.1599
   1 F= -.15824820E+04 E0= -.15824769E+04  d E =-.102286E-01  mag=    -0.2776
   1 F= -.15824809E+04 E0= -.15824762E+04  d E =-.948353E-02  mag=    -0.4312
   1 F= -.15824943E+04 E0= -.15824898E+04  d E =-.898546E-02  mag=    -0.5812
   1 F= -.15824924E+04 E0= -.15824902E+04  d E =-.447427E-02  mag=    -0.7972
   1 F= -.15825121E+04 E0= -.15825121E+04  d E =-.549679E-04  mag=    -0.9989
   1 F= -.15824834E+04 E0= -.15824834E+04  d E =-.106558E-31  mag=    -1.0000
   1 F= -.15825211E+04 E0= -.15825211E+04  d E =-.309409E-04  mag=    -1.0090
   1 F= -.15825173E+04 E0= -.15825173E+04  d E =-.387093E-18  mag=    -1.0000
   1 F= -.15825249E+04 E0= -.15825249E+04  d E =-.139963E-12  mag=    -1.0001
   1 F= -.15825188E+04 E0= -.15825188E+04  d E =-.195434E-05  mag=    -0.9999
   1 F= -.15825260E+04 E0= -.15825260E+04  d E =-.119357E-08  mag=    -1.0000
   1 F= -.15825172E+04 E0= -.15825172E+04  d E =-.564078E-13  mag=    -0.9999
   1 F= -.15825274E+04 E0= -.15825274E+04  d E =-.717305E-12  mag=    -1.0000
   1 F= -.15825160E+04 E0= -.15825160E+04  d E =-.197992E-05  mag=    -1.0000
   1 F= -.15825261E+04 E0= -.15825261E+04  d E =-.376088E-07  mag=    -1.0000
   1 F= -.15825123E+04 E0= -.15825123E+04  d E =-.331523E-18  mag=    -1.0011
   1 F= -.15825275E+04 E0= -.15825275E+04  d E =-.618299E-13  mag=    -1.0000

       N       E                     dE             d eps       ncg     rms          rms(c)
...
DAV:   4    -0.158253381566E+04    0.15640E+00   -0.51419E-01  1688   0.187E+00    0.864E-01
DAV:   5    -0.158253271680E+04    0.10989E-02   -0.15119E-01  1552   0.830E-01    0.627E-01
DAV:   6    -0.158252985367E+04    0.28631E-02   -0.34662E-02  1592   0.391E-01    0.383E-01
DAV:   7    -0.158252880218E+04    0.10515E-02   -0.68116E-03  1504   0.196E-01    0.292E-01
DAV:   8    -0.158252755421E+04    0.12480E-02   -0.58097E-03  1520   0.190E-01    0.913E-02
DAV:   9    -0.158252751171E+04    0.42503E-04   -0.11199E-03  1272   0.717E-02
   1 F= -.15825275E+04 E0= -.15825275E+04  d E =-.618299E-13  mag=    -1.0000

  free  energy   TOTEN  =     -1582.52751171 eV
  energy  without entropy=    -1582.52751171  energy(sigma->0) =    -1582.52751171
```

It started from the perfect crystal's positions, with the bonds round one or two ions bent to hold the extra charge, slightly shaken. In 25 steps F fell by 0.40 eV, E0 ended at −1582.5275 eV, and the largest force ended at 0.094 eV/Å. The cell's moment is −1.00 μB, against 0.00 without the defect. The relaxation and the second sampling of k took 168 min of wall time on 16 CPU cores.

Its atoms are O 1 to 76, Se 77 to 88 and Ta 89 to 104. These are the relaxed atoms nearest to the carrier, which is placed at the centre of the change in the moments, and any others that moved far, with the moments that VASP found in their spheres.

| Atom | From the carrier (Å) | Offset x, y, z (Å) | Moved (Å) | Moment (μB) |
|---|---|---|---|---|
| Se80 | 0.86 | −0.50 0.54 0.44 | 0.10 | −0.11 |
| O32 | 0.99 | −0.16 −0.49 −0.84 | 0.07 | −0.24 |
| O27 | 1.83 | −0.05 −0.37 1.79 | 0.11 | −0.15 |
| O34 | 1.93 | 0.60 1.79 0.43 | 0.17 | −0.14 |
| O76 | 2.72 | 1.73 0.86 −1.91 | 0.08 | −0.04 |
| Ta101 | 2.91 | 0.30 0.09 −2.89 | 0.07 | 0.01 |
| O63 | 3.23 | 3.16 0.45 0.47 | 0.10 | −0.01 |
| O4 | 3.24 | −2.51 −1.55 1.35 | 0.06 | 0.00 |
| Ta103 | 3.28 | 2.54 2.00 −0.55 | 0.07 | 0.00 |
| O9 | 3.34 | −0.31 −3.16 1.03 | 0.03 | 0.00 |
| Se87 | 3.36 | 2.91 −1.05 1.31 | 0.01 | 0.00 |
| O62 | 3.43 | −0.84 1.63 −2.90 | 0.01 | 0.00 |
| Ta92 | 3.45 | −0.96 −2.20 2.48 | 0.07 | 0.01 |
| O71 | 3.47 | −1.75 −0.66 −2.92 | 0.02 | −0.01 |

VASP's levels round the last filled one were these, in eV.

```
 spin component 1
 k-point     1 :       0.2300    0.3120    0.2920
  band No.  band energies     occupation
    346       0.0323      1.00000
    347       0.0616      1.00000
    348       0.0667      1.00000
    349       0.1666      1.00000
    350       0.2272      1.00000
    351       0.2475      1.00000
    352       0.4860      0.00000
    353       2.9606      0.00000
    354       2.9698      0.00000
    355       3.0710      0.00000
    356       3.0835      0.00000
    357       3.9565      0.00000
 spin component 2
 k-point     1 :       0.2300    0.3120    0.2920
  band No.  band energies     occupation
    347      -0.0050      1.00000
    348       0.0548      1.00000
    349       0.0714      1.00000
    350       0.1157      1.00000
    351       0.2451      1.00000
    352       0.2695      1.00000
    353       2.9635      0.00000
    354       3.0353      0.00000
    355       3.0559      0.00000
    356       3.1393      0.00000
    357       3.9587      0.00000
    358       4.0308      0.00000
```

The mean potential at the atoms differs from the perfect cell's so that +0.035 eV is added to each, and the perfect cell's highest filled level, 0.239 eV, is taken away. The shares are from VASP's projections on the atoms.

| Spin | Band | Level (eV) | Filling | Atoms spanned | Largest shares |
|---|---|---|---|---|---|
| up | 351 | 0.04 | 1.00 | 14 | O51 19%, Se83 10%, O53 9% |
| up | 352 | 0.28 | 0.00 | 7 | O32 24%, Se80 19%, O27 15% |
| down | 352 | 0.07 | 1.00 | 19.6 | O51 15%, Se83 7%, O53 6% |
| down | 353 | 2.76 | 0.00 | 2.3 | O50 49%, O54 44% |

VASP's potentials at the atoms were these, in eV.

```
       1 -77.6290       2 -76.5475       3 -77.6477       4 -77.5783       5 -76.5326
       6 -77.6896       7 -77.2393       8 -77.0482       9 -76.8788      10 -77.0643
      11 -77.7715      12 -80.0896      13 -77.0336      14 -77.5403      15 -77.0351
      16 -80.0384      17 -76.9182      18 -76.8714      19 -76.8018      20 -77.5612
      21 -76.5491      22 -77.5920      23 -77.3965      24 -76.5846      25 -77.8053
      26 -77.4516      27 -77.8628      28 -76.8529      29 -76.9369      30 -77.8468
      31 -80.1783      32 -78.0784      33 -77.4901      34 -77.7553      35 -80.1164
      36 -76.7181      37 -77.2001      38 -76.8166      39 -77.6242      40 -76.5552
      41 -77.5905      42 -77.5231      43 -76.5640      44 -77.6947      45 -77.2327
      46 -77.0666      47 -76.9212      48 -77.0745      49 -77.7479      50 -80.1837
      51 -77.0018      52 -77.5302      53 -77.0056      54 -80.1318      55 -76.9427
      56 -76.8718      57 -76.8242      58 -77.5597      59 -76.5865      60 -77.5333
      61 -77.4057      62 -76.5564      63 -77.8245      64 -77.3298      65 -77.2082
      66 -77.0184      67 -76.9497      68 -77.8986      69 -80.1425      70 -77.1694
      71 -77.5643      72 -77.1472      73 -80.0925      74 -76.7009      75 -76.9443
      76 -77.0391      77 -63.2848      78 -63.7601      79 -64.9131      80 -64.1705
      81 -63.9378      82 -64.8766      83 -63.2611      84 -63.7579      85 -64.9102
      86 -63.4128      87 -63.8882      88 -64.8338      89 -47.4332      90 -47.5762
      91 -47.7678      92 -47.6589      93 -47.5150      94 -47.7129      95 -47.8212
      96 -47.5907      97 -47.4476      98 -47.6078      99 -47.7632     100 -47.7020
     101 -47.5082     102 -47.6159     103 -47.9247     104 -47.6646
```

The point-charge model gives +0.098 eV for the images. Beyond 4.87 Å the 71 far atoms' potentials differ from the model's by +0.021 V, with a scatter of 0.067 V. So E_corr = 0.098 − (+1)(0.021) = +0.077 eV.

E_defect − E_perfect = −1582.5275 − (−1582.2217) = −0.306 eV.

With the second sampling of k the same atoms gave this.

```
   1 F= -.15825675E+04 E0= -.15825675E+04  d E =-.305372E-12  mag=    -1.0000
```

There the difference is −1582.5675 − (−1582.2639) = −0.304 eV. The error bar is √(0.002² + 0.067² + 0.006²), which is rounded to 0.07 eV.

Against a free hole at the band's edge its energy is −0.306 + 0.077 + (+1)(0.288) = +0.06 ± 0.07 eV. A negative value means that it traps itself.

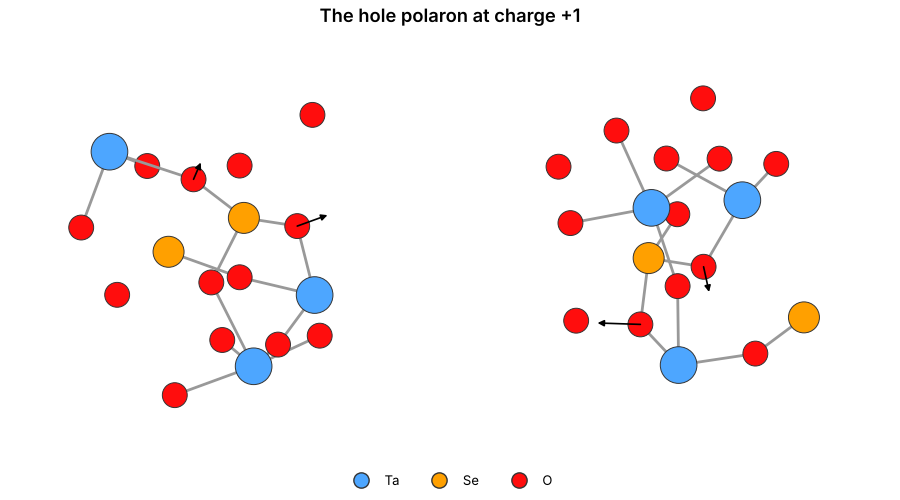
The relaxed atoms within 3.9 Å of the hole polaron at charge +1, in two views. An arrow starts at an atom's new place and shows the move that brought it there, 6 times enlarged, where that is over 0.1 Å.

The electron's cell gave no usable energy, so it isn't known whether it traps itself, and it's taken as free below.

### All the formation energies

| Defect | Charge | fixed by the rival phases (eV) | Error bar (eV) |
|---|---|---|---|
| Ta vacancy | −2 | 9.84 | 0.53 |
| Ta vacancy | −3 | 10.42 | 0.51 |
| Ta vacancy | −4 | 12.03 | 0.87 |
| Ta vacancy | −5 | 13.31 | 1.16 |
| Ta interstitial | +5 | 1.53 | 1.23 |
| Ta interstitial | +4 | 1.47 | 0.90 |
| Ta interstitial | +3 | 1.30 | 0.59 |
| Ta-on-Se antisite | +1 | 1.49 | 0.11 |
| Ta-on-Se antisite | 0 | 1.71 | 0.02 |
| Se interstitial | +6 | −1.14 | 1.70 |
| Se interstitial | +5 | −1.35 | 1.22 |
| Se interstitial | +4 | −1.38 | 0.78 |
| Se-on-Ta antisite | +1 | 0.80 | 0.08 |
| Se-on-Ta antisite | 0 | 1.83 | 0.01 |
| Se-on-Ta antisite | −1 | 2.76 | 0.09 |
| O vacancy | +2 | 2.28 | 0.41 |
| O vacancy | +1 | 0.00 | 0.20 |
| O vacancy | 0 | 0.06 | 0.01 |
| O interstitial | +1 | 0.19 | 0.09 |
| O interstitial | 0 | 0.20 | 0.01 |

These are for a Fermi level at the valence band's top, and each grows by its charge times the Fermi level.

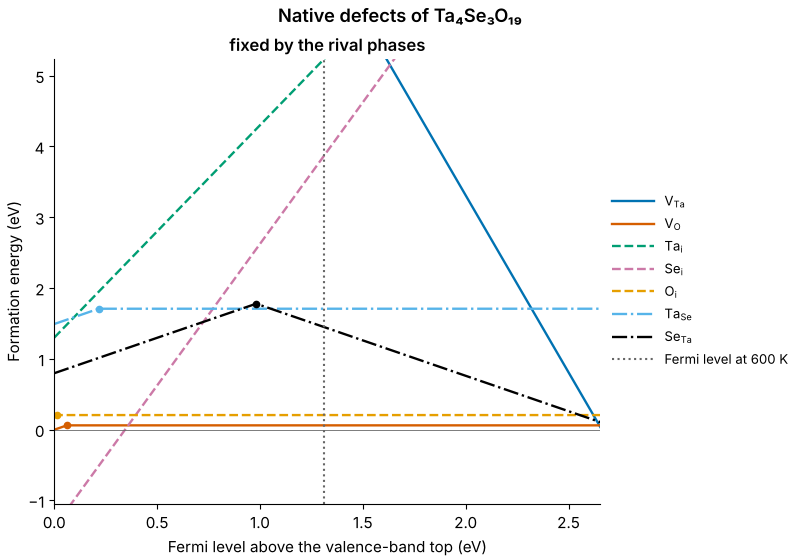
Each defect's formation energy against the Fermi level, in the lowest of the charge states that gave an energy, at the chemical potentials that the neighbouring phases fix. A line's slope is the charge, and a dot is a transition level. Vacancies (V) are solid, interstitials (i) dashed and antisites dash-dotted. The dotted line is the Fermi level at which the undoped crystal is neutral at 600 K. Lines above 5.2 eV or below −1.0 eV are cut off.

| Defect | Transition levels (eV above the valence band's top) |
|---|---|
| Ta vacancy | (−2/−3) at 0.58 ± 0.74; (−3/−5) at 1.44 ± 0.63 |
| Ta interstitial | +3 throughout, of the charges tried |
| Ta-on-Se antisite | (+1/0) at 0.22 ± 0.10 (at +1 a hole is on a host O 3.5 Å away) (no energy for charge −1) |
| Se interstitial | +4 throughout, of the charges tried |
| Se-on-Ta antisite | (+1/−1) at 0.98 ± 0.06 |
| O vacancy | (+1/0) at 0.06 ± 0.19 (no energy for charge −1) |
| O interstitial | (+1/0) at 0.01 ± 0.09 (no energy for charge −2 and −1) |

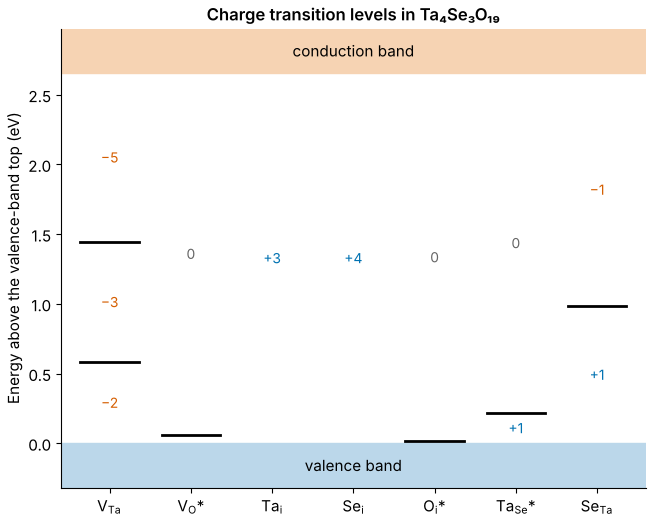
Each defect's transition levels in the gap, as black bars, with the charge that it takes for a Fermi level between them. Only some charges were tried, so a level can be missing, most of all for a dear defect. A defect without a bar keeps one of those charges across the gap, and a range too narrow for a label has none. A star marks one for which some charge gave no energy, so that its levels may be incomplete or misplaced.

### Disorder that keeps the composition

A set of defects that changes neither the composition nor the charge has an energy that depends on no chemical potential or band edge. Its members are far apart, and take the cheapest of their calculated charges that cancel, one for each kind. Where a charge gave no energy, that can force unlikely ones, and the sum is only an upper bound. In its error bar their changes with k add with their signs.

| Set | Defects | Their E_f against the pure elements (eV) | Sum (eV) | For each defect (eV) |
|---|---|---|---|---|
| O Frenkel pair | O vacancy at 0, O interstitial at 0 | (0.04) + (0.23) | 0.26 ± 0.01 | 0.13 |
| Ta–Se exchange | Ta-on-Se antisite at 0, Se-on-Ta antisite at 0 | (−6.78) + (10.32) | 3.54 ± 0.02 | 1.77 |
| Ta Frenkel pair | Ta vacancy at −3, Ta interstitial at +3 | (21.49) + (−9.77) | 11.72 ± 0.78 | 5.86 |

### A larger supercell

The error bars leave out the supercell's size, so the leading defects were relaxed again in 156 atoms, a cell with edges of 12.77, 13.42 and 14.25 Å. Only the directions in which it grew are tested. Each started from the smaller cell's displacements, with the k-point (0.230, 0.270, 0.250).

The perfect supercell's runs took 28 min of wall time on 16 CPU cores. VASP's last iterations for it, and its energy in eV, were these.

```
       N       E                     dE             d eps       ncg     rms          rms(c)
...
DAV:  14    -0.237345893216E+04   -0.25735E-01   -0.11184E-01  2376   0.578E-01    0.159E+00
DAV:  15    -0.237345051709E+04    0.84151E-02   -0.21086E-01  2712   0.716E-01    0.812E-01
DAV:  16    -0.237344678723E+04    0.37299E-02   -0.10531E-01  2688   0.566E-01    0.541E-01
DAV:  17    -0.237344600175E+04    0.78547E-03   -0.17703E-02  2528   0.233E-01    0.339E-01
DAV:  18    -0.237344637084E+04   -0.36909E-03   -0.57237E-03  2032   0.136E-01    0.141E-01
DAV:  19    -0.237344641419E+04   -0.43350E-04   -0.16761E-03  1808   0.755E-02
   1 F= -.23734464E+04 E0= -.23734464E+04  d E =-.265171E-21  mag=     0.0000

  free  energy   TOTEN  =     -2373.44641419 eV
  energy  without entropy=    -2373.44641419  energy(sigma->0) =    -2373.44641419
```

It printed this electrostatic potential at each atom, as an electron's energy in eV. Its atoms are O 1 to 114, Se 115 to 132 and Ta 133 to 156.

```
       1 -77.6140       2 -76.5543       3 -77.5965       4 -77.4603       5 -76.5583
       6 -77.7461       7 -77.2972       8 -77.1016       9 -76.8981      10 -76.9955
      11 -77.8178      12 -80.1883      13 -77.0581      14 -77.5377      15 -77.0700
      16 -80.1367      17 -76.7464      18 -76.9266      19 -76.8327      20 -77.6140
      21 -76.5543      22 -77.5965      23 -77.4603      24 -76.5583      25 -77.7461
      26 -77.2972      27 -77.1018      28 -76.8978      29 -76.9957      30 -77.8177
      31 -80.1882      32 -77.0581      33 -77.5379      34 -77.0700      35 -80.1366
      36 -76.7466      37 -76.9268      38 -76.8327      39 -77.6141      40 -76.5548
      41 -77.5966      42 -77.4604      43 -76.5579      44 -77.7461      45 -77.2973
      46 -77.1017      47 -76.8977      48 -76.9957      49 -77.8177      50 -80.1882
      51 -77.0584      52 -77.5377      53 -77.0700      54 -80.1365      55 -76.7465
      56 -76.9263      57 -76.8328      58 -77.6139      59 -76.5543      60 -77.5965
      61 -77.4605      62 -76.5583      63 -77.7460      64 -77.2973      65 -77.1018
      66 -76.8979      67 -76.9955      68 -77.8178      69 -80.1882      70 -77.0584
      71 -77.5378      72 -77.0701      73 -80.1365      74 -76.7468      75 -76.9265
      76 -76.8327      77 -77.6140      78 -76.5545      79 -77.5964      80 -77.4604
      81 -76.5581      82 -77.7460      83 -77.2972      84 -77.1018      85 -76.8981
      86 -76.9958      87 -77.8178      88 -80.1882      89 -77.0581      90 -77.5378
      91 -77.0702      92 -80.1365      93 -76.7464      94 -76.9264      95 -76.8325
      96 -77.6141      97 -76.5546      98 -77.5965      99 -77.4605     100 -76.5583
     101 -77.7462     102 -77.2973     103 -77.1017     104 -76.8979     105 -76.9956
     106 -77.8177     107 -80.1882     108 -77.0582     109 -77.5377     110 -77.0701
     111 -80.1366     112 -76.7466     113 -76.9263     114 -76.8327     115 -63.3428
     116 -63.8460     117 -64.9066     118 -63.3428     119 -63.8460     120 -64.9067
     121 -63.3429     122 -63.8460     123 -64.9067     124 -63.3429     125 -63.8460
     126 -64.9067     127 -63.3428     128 -63.8460     129 -64.9067     130 -63.3428
     131 -63.8460     132 -64.9066     133 -47.4740     134 -47.6236     135 -47.8132
     136 -47.6394     137 -47.4740     138 -47.6237     139 -47.8132     140 -47.6394
     141 -47.4741     142 -47.6237     143 -47.8131     144 -47.6394     145 -47.4740
     146 -47.6236     147 -47.8131     148 -47.6394     149 -47.4740     150 -47.6237
     151 -47.8132     152 -47.6395     153 -47.4741     154 -47.6237     155 -47.8132
     156 -47.6394
```

#### The O vacancy at 0

VASP's energies, step by step, were these.

```
   1 F= -.23669478E+04 E0= -.23669478E+04  d E =-.116205E-51  mag=    -1.9999
   1 F= -.23664792E+04 E0= -.23664792E+04  d E =-.236648E+04  mag=    -1.9995
   2 F= -.23673776E+04 E0= -.23673776E+04  d E =-.236738E+04  mag=    -1.9951
   3 F= -.23674022E+04 E0= -.23674022E+04  d E =-.236740E+04  mag=    -1.9988
   4 F= -.23675064E+04 E0= -.23675064E+04  d E =-.236751E+04  mag=    -2.0016
   5 F= -.23674911E+04 E0= -.23674911E+04  d E =-.236749E+04  mag=    -2.0007
   6 F= -.23675816E+04 E0= -.23675816E+04  d E =-.236758E+04  mag=    -2.0005
   7 F= -.23675439E+04 E0= -.23675439E+04  d E =-.236754E+04  mag=    -1.9998
   8 F= -.23676888E+04 E0= -.23676888E+04  d E =-.236769E+04  mag=    -1.9997
   9 F= -.23676112E+04 E0= -.23676112E+04  d E =-.236761E+04  mag=    -1.9998
  10 F= -.23677034E+04 E0= -.23677034E+04  d E =-.236770E+04  mag=    -1.9996
  11 F= -.23676944E+04 E0= -.23676944E+04  d E =-.236769E+04  mag=    -1.9997
  12 F= -.23677150E+04 E0= -.23677150E+04  d E =-.236771E+04  mag=    -2.0000
  13 F= -.23676981E+04 E0= -.23676981E+04  d E =-.236770E+04  mag=    -2.0001
  14 F= -.23677200E+04 E0= -.23677200E+04  d E =-.236772E+04  mag=    -2.0000
  15 F= -.23677022E+04 E0= -.23677022E+04  d E =-.236770E+04  mag=    -2.0000
  16 F= -.23677236E+04 E0= -.23677236E+04  d E =-.236772E+04  mag=    -2.0000
  17 F= -.23677075E+04 E0= -.23677075E+04  d E =-.236771E+04  mag=    -1.9998
  18 F= -.23677241E+04 E0= -.23677241E+04  d E =-.236772E+04  mag=    -2.0002
  19 F= -.23677131E+04 E0= -.23677131E+04  d E =-.236771E+04  mag=    -1.9995
  20 F= -.23677248E+04 E0= -.23677248E+04  d E =-.236772E+04  mag=    -1.9996
  21 F= -.23677172E+04 E0= -.23677172E+04  d E =-.236772E+04  mag=    -1.9998
   1 F= -.23677173E+04 E0= -.23677173E+04  d E =-.640756E-12  mag=    -2.0000

  free  energy   TOTEN  =     -2367.71732203 eV
  energy  without entropy=    -2367.71732203  energy(sigma->0) =    -2367.71732203
```

The difference from the perfect cell is −2367.7173 − (−2373.4464) = 5.729 eV. So the formation energy changes by (5.729) − (5.712) = +0.02 eV. The relaxation took 84 min of wall time on 16 CPU cores.

#### The O interstitial at 0

VASP's energies, step by step, were these.

```
   1 F= -.23787071E+04 E0= -.23787071E+04  d E =-.267784E-51  mag=     0.0002
   1 F= -.23778836E+04 E0= -.23778836E+04  d E =-.237788E+04  mag=     0.0008
   2 F= -.23788333E+04 E0= -.23788333E+04  d E =-.237883E+04  mag=    -0.0010
   3 F= -.23787707E+04 E0= -.23787707E+04  d E =-.237877E+04  mag=     0.0005
   4 F= -.23788799E+04 E0= -.23788799E+04  d E =-.237888E+04  mag=    -0.0002
   5 F= -.23788455E+04 E0= -.23788455E+04  d E =-.237885E+04  mag=     0.0001
   6 F= -.23788913E+04 E0= -.23788913E+04  d E =-.237889E+04  mag=     0.0002
   7 F= -.23788823E+04 E0= -.23788823E+04  d E =-.237888E+04  mag=    -0.0001
   8 F= -.23788934E+04 E0= -.23788934E+04  d E =-.237889E+04  mag=    -0.0002
   9 F= -.23788867E+04 E0= -.23788867E+04  d E =-.237889E+04  mag=    -0.0000
  10 F= -.23788949E+04 E0= -.23788949E+04  d E =-.237889E+04  mag=     0.0002
  11 F= -.23788889E+04 E0= -.23788889E+04  d E =-.237889E+04  mag=     0.0001
  12 F= -.23788953E+04 E0= -.23788953E+04  d E =-.237890E+04  mag=    -0.0000
  13 F= -.23788905E+04 E0= -.23788905E+04  d E =-.237889E+04  mag=     0.0001
   1 F= -.23788905E+04 E0= -.23788905E+04  d E =-.923246E-12  mag=     0.0000

  free  energy   TOTEN  =     -2378.89049861 eV
  energy  without entropy=    -2378.89049861  energy(sigma->0) =    -2378.89049861
```

The difference from the perfect cell is −2378.8905 − (−2373.4464) = −5.444 eV. So the formation energy changes by (−5.444) − (−5.450) = +0.01 eV. The relaxation took 68 min of wall time on 16 CPU cores.

The tables and diagrams keep the smaller cell's energies, so that all the defects are treated alike.

### Equilibrium

A charge state's concentration is its sites per cm³ times exp(−E_f/kT), held below the number of sites, which a defect's charges share, and the Fermi level is where all charges cancel. Different defects don't compete for a site. Only the chosen site and its equivalents are counted. The entropy of vibrations and of spins is left out, as are clusters of defects. Free carriers follow Boltzmann's statistics in one parabolic valley, whose mass comes from the curvatures along x, y and z at the band's very edge. Those are taken from the calculation that relaxed the crystal. In a band this undercounts the states, and so the carriers, if there are several valleys, other bands near the edge, or a heavy direction between the axes. For holes the inverse masses along x, y and z are 0.325, 0.220 and 0.105, so the mass is (1² × 3.08 × 4.55 × 9.52)^(1/3) = 5.11, where the first factor is the edge's degeneracy. For electrons the inverse masses along x, y and z are 0.063, 0.084 and 0.031, so the mass is (1² × 15.87 × 11.90 × 32.26)^(1/3) = 18.27, where the first factor is the edge's degeneracy. A band then offers 2(2πmkT/h²)^(3/2) states, which at 600 K is 8.2×10²⁰ cm⁻³ for holes and 5.5×10²¹ cm⁻³ for electrons. The temperatures are chosen to show the trend, and aren't a recipe for growth. The crystal may not survive the higher ones.

#### fixed by the rival phases

|  | 450 K | 600 K | 750 K | 900 K | E_f at 600 K (eV) |
|---|---|---|---|---|---|
| Fermi level (eV) | 1.32 | 1.31 | 1.30 | 1.29 |  |
| O vacancy at 0 (cm⁻³) | 5.1×10²⁰ | 6.8×10²⁰ | 8.1×10²⁰ | 9.0×10²⁰ | 0.06 |
| O interstitial at 0 (cm⁻³) | 1.5×10¹⁹ | 5.3×10¹⁹ | 1.1×10²⁰ | 1.9×10²⁰ | 0.20 |
| O vacancy at +1 (cm⁻³) | 3.8×10⁶ | 2.2×10¹⁰ | 3.9×10¹² | 1.3×10¹⁴ | 1.31 |
| Se-on-Ta antisite at −1 (cm⁻³) | 2.3×10⁵ | 1.9×10⁹ | 4.3×10¹¹ | 1.6×10¹³ | 1.45 |
| O interstitial at +1 (cm⁻³) | 3.1×10⁴ | 6.7×10⁸ | 2.6×10¹¹ | 1.4×10¹³ | 1.50 |
| Ta-on-Se antisite at 0 (cm⁻³) | 2.2×10² | 1.3×10⁷ | 9.6×10⁹ | 7.9×10¹¹ | 1.71 |
| Se-on-Ta antisite at 0 (cm⁻³) | 8.1×10⁰ | 1.1×10⁶ | 1.3×10⁹ | 1.5×10¹¹ | 1.83 |
| Se-on-Ta antisite at +1 (cm⁻³) | under 1 | 5.7×10³ | 2.4×10⁷ | 6.2×10⁹ | 2.11 |
| Free holes (cm⁻³) | 8.0×10⁵ | 7.9×10⁹ | 2.2×10¹² | 9.5×10¹³ |  |
| Free electrons (cm⁻³) | 4.4×10⁶ | 2.8×10¹⁰ | 5.9×10¹² | 2.2×10¹⁴ |  |
| Fermi level after cooling to 300 K (eV) | 1.00 | 0.98 | 0.98 | 0.98 |  |
| Free holes after cooling (cm⁻³) | 5.5×10³ | 9.3×10³ | 9.3×10³ | 9.3×10³ |  |
| Free electrons after cooling (cm⁻³) | under 1 | under 1 | under 1 | under 1 |  |

The neutrality was solved again 300 times, with each formation energy drawn independently from its error bar. The middle 68% of those put the Fermi level at 600 K at 1.28 to 1.40 eV and the O vacancy at 0 at 5.8×10²⁰ to 7.9×10²⁰ cm⁻³, and after cooling gave 6.4×10² to 5.7×10⁴ free holes and under 1 free electrons per cm³.

When fixed by the rival phases, the O vacancy at 0 fills 24% of the sites equivalent to its own at 600 K, which is beyond the dilute limit, so the figures only show that such disorder is easy.

In cooling, each kind of defect keeps the number that it had when hot, and only its charge changes.

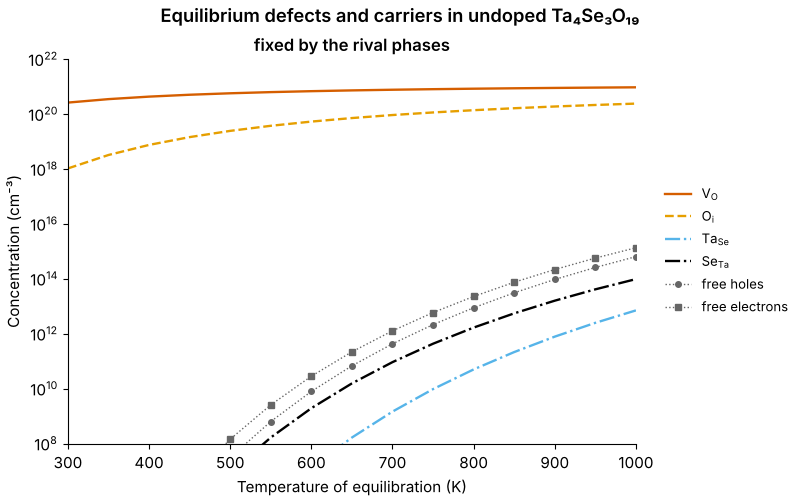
The concentrations of defects, summed over their charge states, and of carriers, if the crystal reaches equilibrium at each temperature. The formation energies and chemical potentials are those at 0 K. Two defects that compensate each other have nearly the same curve, so one can hide the other. What stays below the axis is left out.

### Limits on doping

Doping moves the Fermi level towards a band, which makes the defects of opposite sign cheaper, and it stops where one of them costs nothing. Each limit is taken at the point of the chemical potentials' region that favours it most, which a linear programme finds, and which can lie between corners. For p-type doping that is Δμ = −11.07 eV for Ta, −2.58 eV for Se and 0.02 eV for O. For n-type doping that is Δμ = −11.07 eV for Ta, −2.58 eV for Se and 0.02 eV for O. Even under the best conditions for p-type doping, the Se interstitial at +4 costs nothing once the Fermi level falls to 0.34 eV, which is 0.34 eV short of the valence band. No native acceptor forbids n-type doping under the best conditions: the first, the Ta vacancy at −5, would cost nothing only with the Fermi level 0.01 eV inside the band. This says nothing of whether a suitable dopant exists.

### Limits

The supercell has 104 atoms. In 156 atoms the energy changed by +0.02 eV for the O vacancy at 0 and +0.01 eV for the O interstitial at 0. Each kind was calculated on one site, from one start for each charge, except for the few that were started again, where the lowest corrected formation energy counts. Clusters and impurities are left out, so the commonest defect is only that among defects of single atoms. The crystal has covalent O–O and Se–O bonds, so a defect of a whole bonded group, which wasn't tried, could be cheaper. The diagrams, the sets and the equilibrium lack the Ta-on-Se antisite at −1, Se vacancy at −6, Se vacancy at −5, Se vacancy at −4, Se vacancy at −3, O vacancy at −1, O interstitial at −2 and O interstitial at −1, for which no run reached a usable energy. Of the 20 states that count, 1 hadn't finished relaxing. In 12 of the others the energy had nearly stopped falling, but a force of over 0.1 eV/Å was left. The Se vacancy has no usable state. The error bars cover the k-points, the charge correction and the unfinished relaxation, and leave out the cell's size, the functional and any lower minimum that no start found. The gap of 2.66 eV is that of r²SCAN+rVV10, against 4.20 eV in HSE06, and the free carriers and doping limits depend on it. Charges beyond those listed weren't tried. Semilocal DFT tends to bind holes too weakly. The ions' moments start with 2 O up and 2 O down in the cell of 52 atoms, an order taken from the study of its magnetism. No Hubbard term is added.

